# Simulated properties of CuBPbBr7, polymorph S11

The nominal charges in CuBPbBr7 are Cu +2, B +3, Pb +2 and Br -1. A structure search gave the polymorphs and their orderings their names. “The learned potential” is the interatomic potential of that search. Our DFT code, like VASP, is a plane-wave DFT code. r²SCAN+EpsX is a hybrid whose share of exact exchange is set by the crystal's calculated ε∞. These logs supplement a report on the compound, whose other calculations supply the inputs that aren't derived here.

S11, an ordered state, as relaxed in r²SCAN+rVV10 with no U, in fractional coordinates:
P1; a 4.210, b 6.123, c 23.704, α 93.7, β 90.0, γ 96.3
Cu 0.604 0.667 0.509
Cu 0.111 0.165 0.509
B 0.454 0.966 0.271
B 0.257 0.864 0.747
Pb 0.568 0.196 0.074
Pb 0.140 0.635 0.942
Br 0.147 0.999 0.818
Br 0.108 0.567 0.725
Br 0.518 0.035 0.697
Br 0.623 0.506 0.865
Br 0.517 0.370 0.571
Br 0.601 0.263 0.292
Br 0.563 0.831 0.200
Br 0.194 0.795 0.321
Br 0.648 0.663 0.045
Br 0.060 0.169 0.972
Br 0.694 0.967 0.448
Br 0.022 0.864 0.570
Br 0.199 0.462 0.447
Br 0.084 0.325 0.152
Cu has 4 Br at 2.41–2.44 Å; B has 3 Br at 1.89–1.91 Å; Pb has 6 Br at 2.85–3.35 Å.
By those neighbours, the Cu polyhedra share edges with one another and form chains; no two B share an anion; the Pb polyhedra share corners and edges with one another and form sheets. All the bonds between cations and anions together form isolated groups, chains and sheets.

A calculation below may use another cell or other axes, or relax the structure again.

## Magnetism of CuBPbBr7, polymorph S11

These runs look for the magnetic ground state. They fix a Hubbard U, try several fillings of the open shells, and go on to compare spin orders where there are any to compare.

Starting structure, polymorph S11, as r²SCAN+rVV10 relaxed it
atoms  volume (Å³ an atom)
20     30.298

Our DFT code, linear response in r²SCAN+U, polymorph S11, in a first state, with U in = Cu 4.0 eV, cell repeated 2×2×1
Crystal: 80 atoms, lattice volume = 2423.851 Å³
Cu (atom 2 and its equivalents): n₀ = 9.5444, χ₀ = -0.1306 eV⁻¹, χ = -0.0887 eV⁻¹, U = 3.611 eV
Cu (atom 3 and its equivalents): n₀ = 9.5442, χ₀ = -0.1306 eV⁻¹, χ = -0.0888 eV⁻¹, U = 3.609 eV

Our DFT code, linear response in r²SCAN+U, polymorph S11, in the lowest state of the search below, with U in = Cu 3.61 eV, cell repeated 2×2×1
Crystal: 80 atoms, lattice volume = 2423.851 Å³
Cu (atom 2 and its equivalents): n₀ = 9.5403, χ₀ = -0.1311 eV⁻¹, χ = -0.0893 eV⁻¹, U = 3.574 eV
Cu (atom 3 and its equivalents): n₀ = 9.5401, χ₀ = -0.1312 eV⁻¹, χ = -0.0893 eV⁻¹, U = 3.572 eV

U by element, polymorph S11. The U used comes from the state before the last search, as the mean over that element's sites, and the last column is how far it moves when recalculated in that search's lowest state
element  U used (eV)  from             change (eV)
Cu       3.61         linear response  -0.04

Occupation-matrix control in r²SCAN+U, polymorph S11, Cu with 9 electrons: 5 of 5 starts converged (the shell has 5 high-spin fillings), and the lowest 5 are listed
start                                  above lowest (eV an ion)  gap (eV)  moments (μB)
↑ z2 xz yz x2-y2 xy, ↓ z2 xz yz xy     0.0000                    0.63      Cu +0.47,+0.47 Br |m| 0.00 to 0.19
↑ z2 xz yz x2-y2 xy, ↓ xz yz x2-y2 xy  0.0000                    0.63      Cu +0.47,+0.47 Br |m| 0.00 to 0.19
↑ z2 xz yz x2-y2 xy, ↓ z2 yz x2-y2 xy  0.0000                    0.63      Cu +0.47,+0.47 Br |m| 0.00 to 0.19
↑ z2 xz yz x2-y2 xy, ↓ z2 xz x2-y2 xy  0.0000                    0.63      Cu +0.47,+0.47 Br |m| 0.00 to 0.19
↑ z2 xz yz x2-y2 xy, ↓ z2 xz yz x2-y2  0.1993                    0.00      Cu +0.00,+0.00

Our DFT code, U-ramping in r²SCAN+U, polymorph S11 (some columns)
ramp step   1: up U = 0.0000 eV  F+E_penalty+E_count = -76530.27360787 eV  (n_scf = 28, accepted)
ramp step   2: up U = 0.2500 eV  F+E_penalty+E_count = -76530.20264241 eV  (n_scf = 8, accepted)
ramp step   3: up U = 0.5000 eV  F+E_penalty+E_count = -76530.13188308 eV  (n_scf = 8, accepted)
ramp step   4: up U = 1.0000 eV  F+E_penalty+E_count = -76529.99096068 eV  (n_scf = 9, accepted)
ramp step   5: up U = 1.5000 eV  F+E_penalty+E_count = -76529.85080379 eV  (n_scf = 9, accepted)
ramp step   6: up U = 2.2500 eV  F+E_penalty+E_count = -76529.64194948 eV  (n_scf = 11, accepted)
ramp step   7: up U = 3.0000 eV  F+E_penalty+E_count = -76529.43471518 eV  (n_scf = 11, accepted)
ramp step   8: up U = 3.6100 eV  F+E_penalty+E_count = -76529.26736148 eV  (n_scf = 11, accepted)

The routes to the ground state at that U, polymorph S11. Each is named for its start, which the run is free to leave. The fillings tried have the nominal charge's count of electrons, or one within an electron of it. Where none of them beat the state that the search began with, an element's lowest filling is that state's
route                          E (eV)        gap (eV)  moments (μB)
lowest of all                  -76529.26736  0.631     Cu +0.47,+0.47 Br |m| 0.00 to 0.19
each element's lowest filling  -76529.26736  0.631     Cu +0.47,+0.47 Br |m| 0.00 to 0.19
Our code's search              -76528.86872  0.0       Cu +0.00,+0.00
U-ramping                      -76529.26736  0.631     Cu +0.47,+0.47 Br |m| 0.00 to 0.19

The state that goes on, after relaxation of the cell and atoms in r²SCAN+U+D4, polymorph S11
state      atoms  volume (Å³ an atom)  space group  E (eV)        gap (eV)  moments (μB)
filling 1  20     31.352               P-1          -76531.25133  0.635     Cu +0.47,+0.47 Br |m| 0.00 to 0.19

The primitive cell to which the supercells and wavevectors below refer, and its spins, polymorph S11
a =   4.2290   0.0007  -0.0069  (Å; length 4.229)
b =   0.7217   6.1031   0.0224  (Å; length 6.146)
c =   0.1654   1.6031  24.3002  (Å; length 24.354)
element  fractional position   moment (μB)
Cu       0.3978 0.6658 0.4912  +0.47
Cu       0.8920 0.1653 0.4912  +0.47

Collinear spin orders in r²SCAN+U, polymorph S11: the lowest 14 of 50, each against parallel spins in its own supercell (rows of the matrix on the primitive cell)
supercell    spins     above parallel (meV a primitive cell)  gap (eV)
101/010/002  uddu      -32.621                                1.13
100/011/002  uddu      -32.490                                1.14
101/013/004  uududdud  -31.213                                1.13
101/013/004  uuuddddu  -30.790                                1.12
101/010/002  uudd      -29.314                                1.12
100/011/002  dduu      -29.174                                1.12
101/012/003  uuduud    -23.128                                0.96
101/010/003  ddduud    -23.033                                0.96
101/012/003  uududd    -22.641                                1.00
100/011/003  uududd    -22.559                                0.99
101/010/003  ddduuu    -22.474                                1.00
101/012/003  uuuudd    -20.891                                0.95
101/010/003  dddduu    -20.879                                0.95
101/010/004  uuduuddd  -19.587                                0.98

The order that is called the lowest from here on, polymorph S11
uddu in 101/010/002

Heisenberg fit, E = −Σ J s·s′ over pairs of unit spins within 13.5 Å, polymorph S11: 48 orders, rms energy 19.298 meV, rms miss of an order that is left out 1.536 meV
pair   distance (Å)  pairs a cell  J (meV)         error (meV)
Cu–Cu  3.51–3.53     2             8.766           0.168
Cu–Cu  3.91–3.95     2             -0.076          0.174
Cu–Cu  4.23–4.23     2             -0.050          0.174
Cu–Cu  6.15–6.15     2             0.075           0.132
Cu–Cu  6.69–6.74     2             0.105           0.230
Cu–Cu  7.04–7.04     2             -11.886         0.150
Cu–Cu  7.34–7.39     2             0.125           0.244
Cu–Cu  7.86–7.86     2             -0.142          0.170
Cu–Cu  8.46–8.46     2             -0.100          0.105
Cu–Cu  9.21–9.21     2             -0.020          0.151
Cu–Cu  9.69–9.71     2             0.109           0.150
Cu–Cu  9.85–9.85     2             0.012           0.190
Cu–Cu  10.55–10.57   2             -0.549          0.143
Cu–Cu  10.63–10.68   2             0.033           0.206
Cu–Cu  11.02–11.02   2             -0.031          0.184
Cu–Cu  11.33–11.33   1             not determined
Cu–Cu  11.38–11.38   1             not determined
Cu–Cu  11.77–11.81   2             -0.054          0.168
Cu–Cu  12.29–12.29   2             -0.095          0.099
Cu–Cu  12.52–12.52   2             -0.021          0.148
Cu–Cu  12.69–12.69   2             0.095           0.143
Cu–Cu  13.17–13.20   2             0.022           0.185
Cu–Cu  13.43–13.46   4             -0.004          0.132

Our DFT code, HSE06, polymorph S11, the lowest order, run in supercell 101/010/002
Crystal: 40 atoms, lattice volume = 1254.061 Å³
Magnetization: 0.0000 μB (170.0000 up, 170.0000 down)
Absolute magnetization: 4.1039 μB (∫|ρ↑−ρ↓|, with the PAW one-centre terms)
E sigma→0 (E₀):  -152766.174068 eV

Our DFT code, HSE06, polymorph S11, a rival (uudd in 101/010/002), run in supercell 101/010/002
Crystal: 40 atoms, lattice volume = 1254.061 Å³
Magnetization: 0.0000 μB (170.0000 up, 170.0000 down)
Absolute magnetization: 4.0904 μB (∫|ρ↑−ρ↓|, with the PAW one-centre terms)
E sigma→0 (E₀):  -152766.170323 eV

That rival above the lowest order, polymorph S11. It is the closest among the orders that fit one supercell with the lowest, kept their moments before the hybrid and differ from it in the fitted pairs' alignments. The hybrid's difference is rounded to a hundredth of a meV
functional  meV a primitive cell
r²SCAN+U    3.306
HSE06       1.870
other orders that lie below that rival in r²SCAN+U and weren't run in HSE06: 3, the nearest within 0.130 meV of the lowest

Classical Monte Carlo on the fitted couplings, without anisotropy, polymorph S11. Those that aren't determined keep the damped fit's own values. The order parameter m is the root of the spins' share in their strongest wavevector, and the other columns are the largest cell's. χ is from the net moment's mean square with nothing subtracted, so in a cell with a net moment it grows with the cell
T (K)  m, 384 spins  m, 864 spins  m, 3456 spins  C (k_B a spin)  χ (μB/T a spin)  net moment / saturation  wavevector
4.3    0.697         0.553         0.573          1.03            0.000252         0.002                    0.333 0.778 0
5.32   0.705         0.534         0.566          1.02            0.000216         0.002                    0.333 0.778 0.75
7.06   0.745         0.523         0.516          1.14            0.000223         0.003                    0.333 0.778 0.75
9.37   0.708         0.500         0.591          1.06            0.000228         0.003                    0.333 0.778 0.5
11.6   0.677         0.497         0.522          0.97            0.000234         0.004                    0.333 0.778 0.5
15.4   0.654         0.462         0.501          1.30            0.000246         0.004                    0.333 0.778 0.25
20     0.534         0.407         0.357          1.28            0.000242         0.005                    0.333 0.778 0.75
25.2   0.379         0.275         0.206          1.31            0.000261         0.006                    0.333 0.778 0.75
33.5   0.287         0.209         0.120          0.97            0.00027          0.007                    0.333 0.778 0.25
44.4   0.249         0.180         0.099          0.98            0.000281         0.008                    0.333 0.778 0.25

Peaks in that Monte Carlo, polymorph S11
spins  peak of m's variance (K)  maximum of smoothed C (K)  its height (k_B a spin)
384    16.12                     21.9                       1.34
864    19.86                     20                         1.37
3456   13.4                      21.9                       1.31
peak of m's variance for 8 sets of couplings drawn from the fit's errors, each cooled through half as many temperatures, 384 spins (K): 13.86, 9.99, 16.78, 17.58, 12.1, 10.23, 9.15, 8.72
their standard deviation (K): 3.44
m at the lowest temperature (2 K), from the smallest cell to the largest: 0.769, 0.556, 0.640
the largest cell's strongest wavevector at the 23 temperatures below the peak: 0.333 0.778 0.75 at 12; 0.333 0.778 0.5 at 7; 0.333 0.778 0 at 3; 0.333 0.778 0.25 at 1
its highest m there: 0.680, too low to establish an order with one wavevector

The lowest order after its own relaxation in r²SCAN+U+D4, polymorph S11. A supercell has its own k-mesh, so this energy doesn't compare with the primitive cell's
state         atoms  volume (Å³ an atom)  space group  E (eV)         gap (eV)  moments (μB)
lowest order  40     31.306               P-1          -153062.57185  1.164     Cu +0.46,-0.46,-0.46,+0.46 Br |m| 0.00 to 0.18



Our DFT code, the lowest of the runs with spin–orbit coupling, polymorph S11. Fully relativistic potentials give this energy a zero of its own.
r²SCAN+U gives a shell that isn't half full too little orbital moment, in an f shell by several times, so its orbital and total moments here are unreliable
Magnetization: |M| = 0.0000 μB,  M = (+0.0000, -0.0000, -0.0000) μB
E sigma→0 (E₀):  -152821.395926 eV
--- Hubbard shell moments (per corrected site; Tr N in electrons; μ in μ_B) ---
  shell 0 (Cu): Tr N=9.5490  μ_S=(-0.3007, +0.2591, -0.1155)  μ_L=(-0.0094, +0.0026, -0.0003)  μ=(-0.3101, +0.2616, -0.1159)
  shell 1 (Cu): Tr N=9.5490  μ_S=(+0.3007, -0.2591, +0.1155)  μ_L=(+0.0094, -0.0026, +0.0003)  μ=(+0.3101, -0.2616, +0.1158)
  shell 2 (Cu): Tr N=9.5490  μ_S=(+0.3007, -0.2591, +0.1155)  μ_L=(+0.0094, -0.0026, +0.0003)  μ=(+0.3101, -0.2616, +0.1159)
  shell 3 (Cu): Tr N=9.5490  μ_S=(-0.3007, +0.2591, -0.1155)  μ_L=(-0.0094, +0.0026, -0.0003)  μ=(-0.3101, +0.2616, -0.1158)

Our DFT code, high-frequency dielectric tensor by linear response in HSE06, polymorph S11, and the hybrid's share of exact exchange
  3.589   -0.317   -0.010
 -0.317    3.799    0.038
 -0.010    0.038    3.346
3 / trace = 3 / 10.734 = 0.279
Our DFT code warned that the k-mesh looks too coarse for this response.

### Limits

An order is the lowest only among the collinear ones that were tried, and on the one state of the open shells that they started from. Any temperature is for classical spins with fitted couplings. For an open f shell that isn't half filled, those leave out the shell's large anisotropy, and the temperature is no prediction.

## Charges and bonding of CuBPbBr7 in polymorph S11

It is one ordered structure, in space group P1.

Bader's analysis divides space at the surfaces across which the electron density has no gradient, so that each nucleus has a basin. The basins were found in the density of all electrons, rebuilt from the projector-augmented waves, with the weights of Yu and Trinkle in critic2. The smooth valence density was then added up in them, since a grid can't resolve the cusps at the nuclei.

The cell has 20 atoms, and these vectors in Å, which fix the axes x, y and z and all fractional coordinates: a₁ = (4.2096, -0.0153, -0.0185); a₂ = (0.6952, 6.0830, 0.0011); a₃ = (0.0911, 1.5234, 23.6550). The density is that of r²SCAN+rVV10 in VASP at 600 eV, on a 6×4×1 mesh of k-points, and is tabulated on a grid of 64×90×360 points. A Hubbard U − J of 3.1 eV on the d shell of Cu is added, as calculated in VASP for this composition, chosen within the range tried to match HSE06's moment, and the structure is kept as it was relaxed, without a U and with the relaxation's own spins. The spins are in the lowest collinear order that was found for a cell of 20 atoms, with all parallel.

```
       N       E                     dE             d eps       ncg     rms          rms(c)
DAV:   1     0.283484093024E+04    0.28348E+04   -0.82023E+04  7282   0.206E+03
DAV:   2     0.309966099744E+03   -0.25249E+04   -0.23794E+04  8196   0.781E+02
DAV:   3    -0.279741376719E+03   -0.58971E+03   -0.55710E+03 10860   0.484E+02
DAV:   4    -0.370477756865E+03   -0.90736E+02   -0.87464E+02 11872   0.214E+02
DAV:   5    -0.378201733483E+03   -0.77240E+01   -0.75591E+01 11848   0.900E+01
DAV:   6    -0.378954102235E+03   -0.75237E+00   -0.73982E+00 11632   0.249E+01    0.133E+01
DAV:   7    -0.340008794497E+03    0.38945E+02   -0.28657E+01  9584   0.125E+02    0.744E+00
DAV:   8    -0.339810388753E+03    0.19841E+00   -0.27477E+00 11680   0.175E+01    0.551E+00
DAV:   9    -0.339621652580E+03    0.18874E+00   -0.13254E+00 10512   0.147E+01    0.282E+00
DAV:  10    -0.339722747171E+03   -0.10109E+00   -0.68291E-01 11432   0.185E+01    0.119E+00
DAV:  11    -0.339742049207E+03   -0.19302E-01   -0.11625E-01 11184   0.311E+00    0.990E-01
DAV:  12    -0.339735501945E+03    0.65473E-02   -0.71919E-02 10296   0.883E+00    0.387E-01
DAV:  13    -0.339738535434E+03   -0.30335E-02   -0.23519E-02 10888   0.301E+00    0.215E-01
DAV:  14    -0.339738400267E+03    0.13517E-03   -0.67005E-03 10664   0.217E+00    0.962E-02
DAV:  15    -0.339738321370E+03    0.78897E-04   -0.10802E-03 10984   0.315E-01    0.446E-02
DAV:  16    -0.339738251755E+03    0.69614E-04   -0.33160E-04 10816   0.159E-01    0.228E-02
DAV:  17    -0.339738233654E+03    0.18102E-04   -0.73887E-05  9232   0.113E-01    0.133E-02
DAV:  18    -0.339738202882E+03    0.30771E-04   -0.27640E-05  6016   0.174E-01    0.742E-03
DAV:  19    -0.339738207103E+03   -0.42209E-05   -0.95805E-05  8088   0.103E-01    0.658E-03
DAV:  20    -0.339738203652E+03    0.34507E-05   -0.30754E-05  6696   0.546E-02
   1 F= -.33973820E+03 E0= -.33973820E+03  d E =-.159801E-26  mag=     2.0000
```

This is critic2's table, with the atoms in order of atomic number. Volumes are in bohr³, each of 0.14818 Å³. The last column has the valence electrons in each basin, and the columns cp, ncp and mult, which label the sites, aren't used. Nor are Pop and Lap, the sums of the whole density and its Laplacian, which the cusps spoil.

```
* Integrated atomic properties
# Integrable properties 1 to 4
# Id   cp   ncp   Name  Z   mult     Volume            Pop             Lap          electrons
  1    1    1      B    5   --   3.27305618E+01  3.29155077E+00 -1.98458677E-02  1.28906122E+00
  2    2    2      B    5   --   3.27130280E+01  3.28718624E+00 -2.07214937E-02  1.29000145E+00
  3    3    3      Cu   29  --   8.36042078E+01  2.75613927E+01  9.57083459E-02  1.81277097E+01
  4    4    4      Cu   29  --   8.36101174E+01  2.93092688E+01  6.08542499E-02  1.81274905E+01
  5    5    5      Br   35  --   2.53966203E+02  3.41890398E+01  1.44497724E-02  7.57324818E+00
  6    6    6      Br   35  --   2.73002279E+02  4.40927248E+01  7.93583198E-02  7.56163433E+00
  7    7    7      Br   35  --   2.57685567E+02  3.77156023E+01 -3.43618810E-01  7.56806835E+00
  8    8    8      Br   35  --   2.58029687E+02  3.40242664E+01 -1.42910819E-01  7.54801502E+00
  9    9    9      Br   35  --   2.33691382E+02  3.48213515E+01  2.88269204E-02  7.44377708E+00
  10   10   10     Br   35  --   2.74067322E+02  3.41959444E+01 -1.02644090E-02  7.56231878E+00
  11   11   11     Br   35  --   2.54731814E+02  4.08429145E+01  2.72773174E-01  7.57319629E+00
  12   12   12     Br   35  --   2.58811464E+02  3.39586269E+01  1.43604343E-01  7.56883881E+00
  13   13   13     Br   35  --   2.52133494E+02  3.40897427E+01 -9.67985140E-01  7.62821360E+00
  14   14   14     Br   35  --   2.51805755E+02  3.57964465E+01 -1.58685777E+00  7.62812915E+00
  15   15   15     Br   35  --   2.20536426E+02  3.40095333E+01 -7.98856881E-03  7.43302592E+00
  16   16   16     Br   35  --   2.19677546E+02  3.42018389E+01  5.32098184E-01  7.43320441E+00
  17   17   17     Br   35  --   2.34491084E+02  3.41955702E+01 -3.85209430E-01  7.44331898E+00
  18   18   18     Br   35  --   2.58671098E+02  3.40272401E+01  7.74197977E-02  7.54781174E+00
  19   19   19     Pb   82  --   1.77708042E+02  7.62614699E+01  6.58305818E-01  1.48264528E+01
  20   20   20     Pb   82  --   1.77568401E+02  8.51706533E+01  1.52200338E+00  1.48264846E+01
------------------------------------------------------------------------------------------------
  Sum                            4.08923548E+03  7.25042364E+02 -2.21409557E-11  1.74000001E+02
```

critic2 took 7.4 s, reading the grids included, with 16 threads (AMD EPYC).

The basins hold 174.000 of the cell's 174 valence electrons, and fill 605.96 of its 605.96 Å³. An atom's charge is the valence count that the calculation gives it, less the electrons N in its basin. Its radius is that of a sphere of the basin's volume.

The moments are sums of VASP's spin density in soft-edged spheres round the atoms, as large as can be without overlapping (radii Cu 1.09 Å, Br 0.86 Å). They miss the spin between the spheres, so they can lie below VASP's projected moments.

| Site | Atoms | Fractional position | Valence | N | Charge (e) | Volume (Å³) | Radius (Å) | Moment in a sphere (μB) |
| --- | --- | --- | --- | --- | --- | --- | --- | --- |
| Cu1 | 1 | 0.396 0.667 0.491 | 19 | 18.128 | +0.872 | 12.39 | 1.44 | +0.57 |
| Cu2 | 1 | 0.889 0.165 0.491 | 19 | 18.128 | +0.872 | 12.39 | 1.44 | +0.57 |
| B1 | 1 | 0.546 0.966 0.729 | 3 | 1.289 | +1.711 | 4.85 | 1.05 | 0.00 |
| B2 | 1 | 0.743 0.864 0.253 | 3 | 1.290 | +1.710 | 4.85 | 1.05 | 0.00 |
| Pb1 | 1 | 0.432 0.196 0.926 | 16 | 14.826 | +1.174 | 26.33 | 1.85 | 0.00 |
| Pb2 | 1 | 0.860 0.635 0.058 | 16 | 14.826 | +1.174 | 26.31 | 1.85 | 0.00 |
| Br1 | 1 | 0.853 0.999 0.182 | 7 | 7.573 | -0.573 | 37.63 | 2.08 | 0.00 |
| Br2 | 1 | 0.892 0.567 0.275 | 7 | 7.562 | -0.562 | 40.45 | 2.13 | 0.00 |
| Br3 | 1 | 0.482 0.035 0.303 | 7 | 7.568 | -0.568 | 38.19 | 2.09 | 0.00 |
| Br4 | 1 | 0.377 0.506 0.135 | 7 | 7.548 | -0.548 | 38.24 | 2.09 | 0.00 |
| Br5 | 1 | 0.483 0.370 0.429 | 7 | 7.444 | -0.444 | 34.63 | 2.02 | +0.09 |
| Br6 | 1 | 0.399 0.263 0.708 | 7 | 7.562 | -0.562 | 40.61 | 2.13 | 0.00 |
| Br7 | 1 | 0.437 0.831 0.800 | 7 | 7.573 | -0.573 | 37.75 | 2.08 | 0.00 |
| Br8 | 1 | 0.806 0.795 0.679 | 7 | 7.569 | -0.569 | 38.35 | 2.09 | 0.00 |
| Br9 | 1 | 0.352 0.663 0.955 | 7 | 7.628 | -0.628 | 37.36 | 2.07 | 0.00 |
| Br10 | 1 | 0.940 0.169 0.028 | 7 | 7.628 | -0.628 | 37.31 | 2.07 | 0.00 |
| Br11 | 1 | 0.306 0.967 0.552 | 7 | 7.433 | -0.433 | 32.68 | 1.98 | +0.10 |
| Br12 | 1 | 0.978 0.864 0.430 | 7 | 7.433 | -0.433 | 32.55 | 1.98 | +0.10 |
| Br13 | 1 | 0.801 0.462 0.553 | 7 | 7.443 | -0.443 | 34.75 | 2.02 | +0.09 |
| Br14 | 1 | 0.916 0.325 0.848 | 7 | 7.548 | -0.548 | 38.33 | 2.09 | 0.00 |

For an error bar the charges were found again in r²SCAN+U with lighter settings: 500 eV, a 3×2×1 mesh, a grid of 50×80×288 points and no rVV10.

```
* Integrated atomic properties
# Integrable properties 1 to 4
# Id   cp   ncp   Name  Z   mult     Volume            Pop             Lap          electrons
  1    1    1      B    5   --   3.35662768E+01  3.31354112E+00  8.14428056E-02  1.31527976E+00
  2    2    2      B    5   --   3.35374377E+01  3.34263636E+00  9.39606252E-02  1.31524842E+00
  3    3    3      Cu   29  --   8.35898614E+01  2.68346177E+01  1.11436231E+00  1.81269804E+01
  4    4    4      Cu   29  --   8.35906022E+01  2.65581464E+01 -3.32487024E-01  1.81265724E+01
  5    5    5      Br   35  --   2.53819424E+02  3.39295933E+01  2.13808568E-01  7.56411297E+00
  6    6    6      Br   35  --   2.73277234E+02  3.40109508E+01  2.66776778E-01  7.55458948E+00
  7    7    7      Br   35  --   2.56938571E+02  3.47522316E+01  9.54750478E-02  7.55734129E+00
  8    8    8      Br   35  --   2.57404023E+02  3.41334837E+01 -2.63990389E-02  7.54985280E+00
  9    9    9      Br   35  --   2.33887820E+02  3.38508814E+01 -1.07503799E+00  7.44529296E+00
  10   10   10     Br   35  --   2.74354387E+02  7.60476923E+01  2.08880436E+00  7.55591697E+00
  11   11   11     Br   35  --   2.54593622E+02  3.39310142E+01  2.31691272E-01  7.56440462E+00
  12   12   12     Br   35  --   2.58027226E+02  3.38995537E+01 -6.24107295E-01  7.55609027E+00
  13   13   13     Br   35  --   2.52905890E+02  3.47064746E+01 -2.13530193E-01  7.63942662E+00
  14   14   14     Br   35  --   2.52574395E+02  3.43528660E+01 -4.77930566E-01  7.63928421E+00
  15   15   15     Br   35  --   2.20455594E+02  3.39052203E+01 -1.07837411E+00  7.43389753E+00
  16   16   16     Br   35  --   2.19593209E+02  4.93003672E+01  1.63831469E-02  7.43401861E+00
  17   17   17     Br   35  --   2.34689576E+02  3.58795425E+01 -9.93510082E-01  7.44471843E+00
  18   18   18     Br   35  --   2.58046160E+02  3.44947890E+01  4.12020126E-01  7.54968529E+00
  19   19   19     Pb   82  --   1.77258767E+02  7.36521304E+01 -3.98166360E-02  1.48135941E+01
  20   20   20     Pb   82  --   1.77125404E+02  7.66737784E+01  2.46467884E-01  1.48137016E+01
------------------------------------------------------------------------------------------------
  Sum                            4.08923548E+03  7.47569511E+02  2.36091147E-11  1.74000009E+02
```

critic2 took 4.2 s, reading the grids included, with 16 threads (AMD EPYC).

Then they were found with those settings in the hybrid HSE06, with no U.

```
       N       E                     dE             d eps       ncg     rms          rms(c)
DAV:   1    -0.756633024586E+02   -0.75663E+02   -0.67804E+00  2428   0.277E+01    0.215E+00
DAV:   2    -0.756131409093E+02    0.50162E-01   -0.26087E-01  2864   0.948E+00    0.153E+00
DAV:   3    -0.755683390968E+02    0.44802E-01   -0.98059E-02  2740   0.510E+00    0.100E+00
DAV:   4    -0.755528887979E+02    0.15450E-01   -0.28213E-02  2296   0.254E+00    0.663E-01
DAV:   5    -0.755471952522E+02    0.56935E-02   -0.13664E-02  2044   0.184E+00    0.427E-01
DAV:   6    -0.755454511190E+02    0.17441E-02   -0.59113E-03  1592   0.839E-01    0.288E-01
DAV:   7    -0.755448151395E+02    0.63598E-03   -0.18758E-03  1176   0.591E-01    0.199E-01
DAV:   8    -0.755446051758E+02    0.20996E-03   -0.12568E-03  1104   0.364E-01    0.139E-01
DAV:   9    -0.755445187951E+02    0.86381E-04   -0.45917E-04   904   0.345E-01    0.102E-01
DAV:  10    -0.755444874695E+02    0.31326E-04   -0.35020E-04   856   0.289E-01    0.730E-02
DAV:  11    -0.755444849637E+02    0.25058E-05   -0.24239E-04   840   0.275E-01    0.531E-02
DAV:  12    -0.755444930152E+02   -0.80515E-05   -0.19383E-04   840   0.235E-01    0.392E-02
DAV:  13    -0.755445035679E+02   -0.10553E-04   -0.16122E-04   840   0.236E-01    0.285E-02
DAV:  14    -0.755445146366E+02   -0.11069E-04   -0.12946E-04   828   0.198E-01
   1 F= -.75544515E+02 E0= -.75544515E+02  d E =-.179874-124  mag=     2.0000
```

```
* Integrated atomic properties
# Integrable properties 1 to 4
# Id   cp   ncp   Name  Z   mult     Volume            Pop             Lap          electrons
  1    1    1      B    5   --   3.34199334E+01  3.31730370E+00  9.48425273E-02  1.31928186E+00
  2    2    2      B    5   --   3.34014847E+01  3.34686410E+00  9.81505895E-02  1.31970440E+00
  3    3    3      Cu   29  --   8.40258314E+01  2.68353985E+01  1.09788872E+00  1.81273727E+01
  4    4    4      Cu   29  --   8.40312152E+01  2.65591204E+01 -3.19903707E-01  1.81271733E+01
  5    5    5      Br   35  --   2.54019144E+02  3.39291366E+01  2.14626622E-01  7.56453005E+00
  6    6    6      Br   35  --   2.73466713E+02  3.40095540E+01  2.67200507E-01  7.55442527E+00
  7    7    7      Br   35  --   2.57045466E+02  3.47522595E+01  8.21836282E-02  7.55824872E+00
  8    8    8      Br   35  --   2.58403642E+02  3.41488579E+01 -3.43236835E-02  7.56472348E+00
  9    9    9      Br   35  --   2.33598440E+02  3.38502371E+01 -1.04434932E+00  7.44354481E+00
  10   10   10     Br   35  --   2.74549751E+02  7.60463526E+01  2.22007940E+00  7.55595332E+00
  11   11   11     Br   35  --   2.54802013E+02  3.39307883E+01  2.64062922E-01  7.56516114E+00
  12   12   12     Br   35  --   2.58139611E+02  3.38995125E+01 -6.69160807E-01  7.55708652E+00
  13   13   13     Br   35  --   2.54246070E+02  3.47247797E+01 -7.20946084E-02  7.65673559E+00
  14   14   14     Br   35  --   2.53912777E+02  3.43711302E+01 -6.82022480E-01  7.65659659E+00
  15   15   15     Br   35  --   2.20067208E+02  3.39037761E+01 -1.06089502E+00  7.43132873E+00
  16   16   16     Br   35  --   2.19211526E+02  4.92991079E+01  7.14980330E-03  7.43160679E+00
  17   17   17     Br   35  --   2.34398993E+02  3.58789336E+01 -1.08061198E+00  7.44293740E+00
  18   18   18     Br   35  --   2.59047971E+02  3.45101201E+01  3.80117534E-01  7.56456230E+00
  19   19   19     Pb   82  --   1.74789002E+02  7.36175972E+01 -2.16459662E-01  1.47794673E+01
  20   20   20     Pb   82  --   1.74658690E+02  7.66391829E+01  4.53519005E-01  1.47795684E+01
------------------------------------------------------------------------------------------------
  Sum                            4.08923548E+03  7.47570013E+02 -5.06228393E-12  1.74000009E+02
```

The error bar is the root of the sum of the squares of the two changes in each element's mean. It covers the settings and the choice between these two functionals, and not the choice of how to divide space.

| Element | First run (e) | Lighter settings (e) | HSE06 (e) | ± |
| --- | --- | --- | --- | --- |
| Cu | +0.872 | +0.873 | +0.873 | 0.001 |
| B | +1.710 | +1.685 | +1.680 | 0.026 |
| Pb | +1.174 | +1.186 | +1.220 | 0.036 |
| Br | -0.537 | -0.535 | -0.539 | 0.005 |

Hirshfeld's rule divides space otherwise. It shares the density at each point among the atoms in proportion to their free, neutral densities, and usually gives smaller charges. Here it was applied to the smooth valence density of the first run.

```
* Integrated atomic properties
# Integrable properties 1 to 4
# Id   cp   ncp   Name  Z   mult     Volume            Pop             Lap          electrons
  1    1    1      B    5   --   1.03365498E+02  4.90941977E+00  1.82167080E+00  2.86988821E+00
  2    2    2      B    5   --   1.03056522E+02  4.90404431E+00  1.82816473E+00  2.86983531E+00
  3    3    3      Cu   29  --   1.23284996E+02  2.81573626E+01  3.73990165E-01  1.86881366E+01
  4    4    4      Cu   29  --   1.23309390E+02  2.99053037E+01  3.61632416E-01  1.86880017E+01
  5    5    5      Br   35  --   2.28405150E+02  3.36331083E+01 -6.63643094E-01  7.03001671E+00
  6    6    6      Br   35  --   2.50189524E+02  4.35531581E+01 -6.01820000E-01  7.03462474E+00
  7    7    7      Br   35  --   2.33137664E+02  3.71734967E+01 -6.26731611E-01  7.03822098E+00
  8    8    8      Br   35  --   2.23870167E+02  3.36712655E+01 -6.13070351E-01  7.20006243E+00
  9    9    9      Br   35  --   2.12499314E+02  3.45214629E+01 -1.92786378E-01  7.16141641E+00
  10   10   10     Br   35  --   2.51121074E+02  3.36559127E+01 -5.93008552E-01  7.03485125E+00
  11   11   11     Br   35  --   2.29086944E+02  4.02874119E+01 -6.67754056E-01  7.03038563E+00
  12   12   12     Br   35  --   2.34158783E+02  3.34159888E+01 -6.23983989E-01  7.03846573E+00
  13   13   13     Br   35  --   2.06491168E+02  3.36594754E+01 -8.62276544E-01  7.20389417E+00
  14   14   14     Br   35  --   2.06256868E+02  3.53661588E+01 -8.62940428E-01  7.20379501E+00
  15   15   15     Br   35  --   2.01827140E+02  3.37122642E+01 -1.78886502E-01  7.15370898E+00
  16   16   16     Br   35  --   2.00968215E+02  3.39042445E+01 -1.79087164E-01  7.15362351E+00
  17   17   17     Br   35  --   2.13292853E+02  3.38960709E+01 -1.90788885E-01  7.16133714E+00
  18   18   18     Br   35  --   2.24374184E+02  3.36742423E+01 -6.12778050E-01  7.19985905E+00
  19   19   19     Pb   82  --   2.60450458E+02  7.70662656E+01  1.54159787E+00  1.56198002E+01
  20   20   20     Pb   82  --   2.60089569E+02  8.59757067E+01  1.54249962E+00  1.56200771E+01
------------------------------------------------------------------------------------------------
  Sum                            4.08923548E+03  7.25042364E+02 -1.52967417E-10  1.74000001E+02
```

critic2 took 9.2 s, reading the grids included, with 16 threads (AMD EPYC).

| Element | Valence | Mean N | Hirshfeld charge (e) | Bader charge (e) |
| --- | --- | --- | --- | --- |
| Cu | 19 | 18.688 | +0.312 | +0.872 |
| B | 3 | 2.870 | +0.130 | +1.710 |
| Pb | 16 | 15.620 | +0.380 | +1.174 |
| Br | 7 | 7.117 | -0.117 | -0.537 |

The nominal charges are oxidation states that were assumed with the composition, and not calculated, so they need not be this structure's. Against them the mean Bader charges are Cu +0.87 for +2 (44%), B +1.71 for +3 (57%), Pb +1.17 for +2 (59%) and Br -0.54 for -1 (54%).

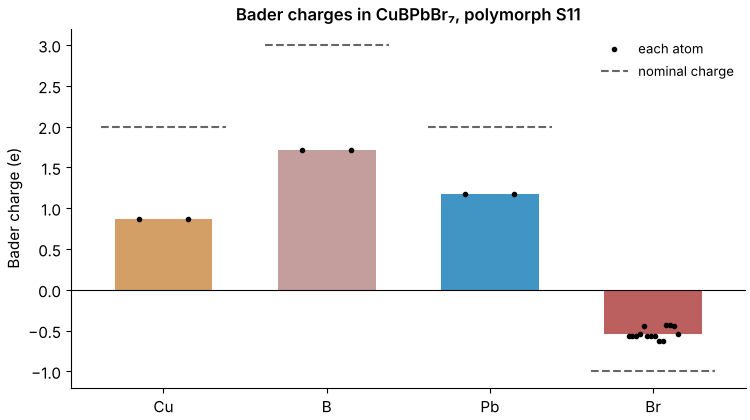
The Bader charge of each atom (dots) and each element's mean (bars), with the assumed nominal charges (dashed).

Neighbours are pairs with no third atom in the sphere that they span, and within 1.2 times either atom's nearest distance, with each distance scaled by the two covalent radii. A contact with under a fifth of the density of the densest one between the same elements is left out, as is one whose line dips twice. Along each pair's straight line the density of all electrons was interpolated, and its least value found. That lies close to the bond critical point of an unbent bond. It is low where closed shells touch, and higher where electrons are shared. Its place divides the distance into two radii.

| Pair | Distance (Å) | In the cell | Least density (e/Å³) | First radius (Å) | Second radius (Å) |
| --- | --- | --- | --- | --- | --- |
| B1–Br6 | 1.892 | 1 | 0.969 | 0.57 | 1.32 |
| B2–Br2 | 1.892 | 1 | 0.969 | 0.57 | 1.32 |
| B1–Br7 | 1.902 | 1 | 0.951 | 0.57 | 1.33 |
| B2–Br1 | 1.903 | 1 | 0.951 | 0.57 | 1.33 |
| B1–Br8 | 1.906 | 1 | 0.944 | 0.57 | 1.33 |
| B2–Br3 | 1.906 | 1 | 0.944 | 0.57 | 1.33 |
| Cu1–Br11 | 2.408 | 1 | 0.439 | 1.06 | 1.35 |
| Cu2–Br12 | 2.409 | 1 | 0.438 | 1.06 | 1.35 |
| Cu2–Br13 | 2.410 | 1 | 0.437 | 1.06 | 1.35 |
| Cu1–Br5 | 2.411 | 1 | 0.436 | 1.06 | 1.35 |
| Cu1–Br12 | 2.432 | 1 | 0.419 | 1.07 | 1.36 |
| Cu2–Br11 | 2.434 | 1 | 0.418 | 1.07 | 1.36 |
| Cu2–Br5 | 2.441 | 1 | 0.411 | 1.07 | 1.37 |
| Cu1–Br13 | 2.442 | 1 | 0.410 | 1.07 | 1.37 |
| Pb1–Br14 | 2.850 | 1 | 0.296 | 1.37 | 1.48 |
| Pb2–Br4 | 2.850 | 1 | 0.296 | 1.37 | 1.48 |
| Pb1–Br14 | 2.876 | 1 | 0.281 | 1.38 | 1.50 |
| Pb2–Br4 | 2.876 | 1 | 0.281 | 1.38 | 1.50 |
| Pb2–Br10 | 2.966 | 1 | 0.230 | 1.42 | 1.54 |
| Pb1–Br9 | 2.967 | 1 | 0.230 | 1.42 | 1.54 |
| Pb1–Br10 | 3.208 | 1 | 0.150 | 1.57 | 1.64 |
| Pb2–Br9 | 3.209 | 1 | 0.150 | 1.57 | 1.64 |
| Pb1–Br10 | 3.225 | 1 | 0.147 | 1.58 | 1.64 |
| Pb2–Br9 | 3.227 | 1 | 0.147 | 1.58 | 1.65 |
| Pb1–Br9 | 3.347 | 1 | 0.113 | 1.64 | 1.71 |
| Pb2–Br10 | 3.348 | 1 | 0.113 | 1.64 | 1.71 |

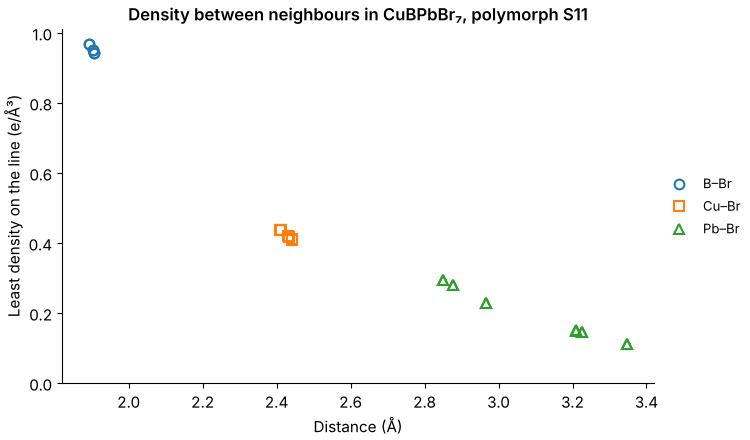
The least electron density on the straight line between each pair of neighbours, against their distance.

This is the density in e/Å³ along the densest contact of each pair of elements, against the share of the way from the first atom to the second.

| Share | B–Br, 1.89 Å | Cu–Br, 2.41 Å | Pb–Br, 2.85 Å |
| --- | --- | --- | --- |
| 0.15 | 3.55 | 23.2 | 21.7 |
| 0.20 | 1.37 | 8.56 | 9.02 |
| 0.25 | 1 | 3.09 | 3.59 |
| 0.30 | 0.969 | 1.27 | 1.52 |
| 0.35 | 0.984 | 0.662 | 0.735 |
| 0.40 | 1.01 | 0.468 | 0.428 |
| 0.45 | 1.07 | 0.442 | 0.314 |
| 0.50 | 1.16 | 0.5 | 0.3 |
| 0.55 | 1.3 | 0.622 | 0.354 |
| 0.60 | 1.49 | 0.816 | 0.477 |
| 0.65 | 1.87 | 1.09 | 0.689 |
| 0.70 | 2.93 | 1.5 | 1.01 |
| 0.75 | 6.7 | 2.4 | 1.51 |
| 0.80 | 20.1 | 6.15 | 2.9 |
| 0.85 | 60.3 | 24.7 | 11.2 |

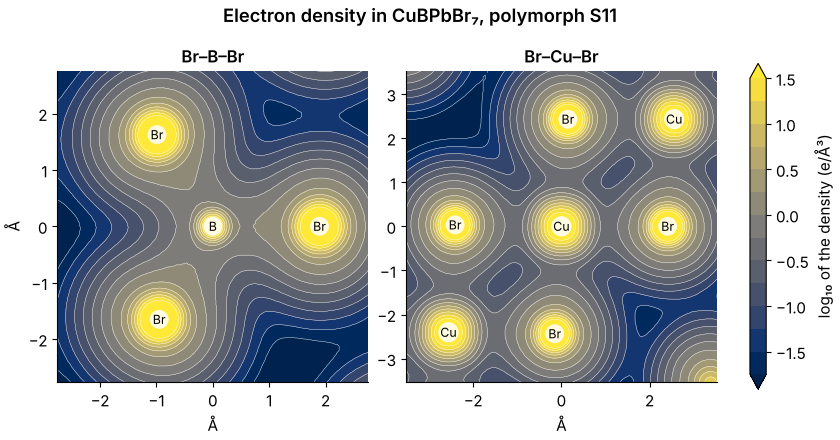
The density of all electrons in planes through Br–B–Br and Br–Cu–Br, with contours a quarter of a decade apart. Atoms within 0.35 Å of a plane are labelled.

The electron localisation function, ELF, is near 1 where electrons pair, 0.5 in a uniform gas, and near 0 between closed shells. It was found from the smooth valence orbitals, as the mean of the two spins', on a grid of 28×40×144 points, so it is only qualitative near a nucleus, and means nothing inside the cores. These are its values along the same lines.

| Share | B–Br | Cu–Br | Pb–Br |
| --- | --- | --- | --- |
| 0.25 | 0.72 | 0.29 | 0.21 |
| 0.30 | 0.84 | 0.17 | 0.35 |
| 0.35 | 0.88 | 0.11 | 0.39 |
| 0.40 | 0.89 | 0.14 | 0.28 |
| 0.45 | 0.89 | 0.33 | 0.22 |
| 0.50 | 0.87 | 0.59 | 0.32 |
| 0.55 | 0.85 | 0.77 | 0.54 |
| 0.60 | 0.82 | 0.85 | 0.73 |
| 0.65 | 0.78 | 0.87 | 0.83 |
| 0.70 | 0.71 | 0.86 | 0.85 |
| 0.75 | 0.61 | 0.82 | 0.85 |

| Pair | Mean ELF where the density is least |
| --- | --- |
| B–Br | 0.84 |
| Cu–Br | 0.28 |
| Pb–Br | 0.19 |

Only the outer shell of B counts in this ELF, which raises it beside that element even where a bond is ionic. A high value there doesn't show covalent bonding.

Its maxima above 0.6 that lie over 0.45 Å from every nucleus mark bonding pairs, lone pairs, or the closed outer shell of an anion or a cation. One this close to a heavy atom can lie inside its core. In a void with almost no density the function is unreliable. Those over 0.5 Å beyond the nearest atom's covalent radius aren't listed. This is the highest beside each site.

| Nearest site | ELF | Fractional position | Distance (Å) | Next nearest | Its distance (Å) |
| --- | --- | --- | --- | --- | --- |
| Br1 | 0.93 | 0.750 0.125 0.181 | 0.84 | B2 | 2.27 |
| Br7 | 0.93 | 0.500 0.700 0.799 | 0.82 | B1 | 2.26 |
| Br3 | 0.93 | 0.464 0.950 0.333 | 0.86 | B2 | 2.30 |
| Br6 | 0.93 | 0.286 0.300 0.736 | 0.84 | B1 | 2.23 |
| Br2 | 0.93 | 0.036 0.525 0.250 | 0.87 | B2 | 2.30 |
| Br8 | 0.93 | 0.857 0.875 0.653 | 0.81 | B1 | 2.30 |
| Br11 | 0.92 | 0.250 0.925 0.583 | 0.82 | Cu1 | 2.82 |
| Br13 | 0.91 | 0.714 0.425 0.583 | 0.83 | Cu1 | 2.82 |
| Br12 | 0.91 | 0.036 0.900 0.396 | 0.87 | Cu2 | 2.89 |
| Br5 | 0.91 | 0.571 0.425 0.403 | 0.79 | Cu1 | 2.69 |
| Br14 | 0.91 | 0.929 0.225 0.826 | 0.83 | Br7 | 3.14 |
| Br4 | 0.91 | 0.357 0.600 0.160 | 0.85 | Br1 | 3.13 |
| Br9 | 0.89 | 0.214 0.725 0.931 | 0.85 | Pb1 | 3.12 |
| Br10 | 0.89 | 0.036 0.100 0.056 | 0.82 | Pb2 | 3.01 |
| B1 | 0.89 | 0.643 0.900 0.708 | 0.75 | Br8 | 1.15 |
| B2 | 0.89 | 0.821 0.750 0.264 | 0.77 | Br2 | 1.14 |

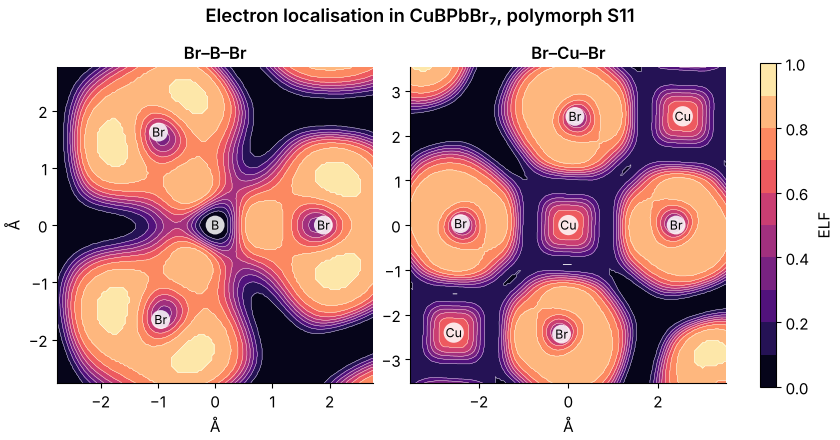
The electron localisation function of the valence electrons in planes through Br–B–Br and Br–Cu–Br. Atoms within 0.35 Å of a plane are labelled, and values inside their cores mean nothing. Any specks or ragged edges where the density is low are numerical noise.

VASP averages an electron's electrostatic energy in the smooth density over a small sphere round each nucleus. Between atoms of one element, a lower energy tends to bind the core electrons more tightly. It isn't a core level, which also feels exchange and correlation, and the true shape of the atom's own shells inside its sphere. So calculated core levels can split by more or less. These are VASP's values in eV, with the atoms in order of atomic number.

```
 average (electrostatic) potential at core
       1 -34.8065       2 -34.8177       3-102.1492       4-102.1504       5 -69.7072
       6 -69.6598       7 -69.7233       8 -68.9212       9 -69.6008      10 -69.6486
      11 -69.6958      12 -69.7128      13 -69.2664      14 -69.2672      15 -69.6229
      16 -69.6301      17 -69.5950      18 -68.9189      19 -60.6746      20 -60.6764
```

| Site | Energy at the core (eV) | Below the element's mean (eV) | Madelung potential of the Bader charges (V) | Of the nominal charges (V) |
| --- | --- | --- | --- | --- |
| Cu1 | -102.149 | 0.00 | -6.89 | -14.87 |
| Cu2 | -102.150 | 0.00 | -6.89 | -14.87 |
| B1 | -34.806 | -0.01 | -14.46 | -25.88 |
| B2 | -34.818 | +0.01 | -14.43 | -25.84 |
| Pb1 | -60.675 | 0.00 | -7.14 | -11.97 |
| Pb2 | -60.676 | 0.00 | -7.13 | -11.95 |
| Br1 | -69.707 | +0.21 | +6.98 | +11.85 |
| Br2 | -69.660 | +0.16 | +6.24 | +10.51 |
| Br3 | -69.723 | +0.23 | +6.24 | +10.47 |
| Br4 | -68.921 | -0.58 | +4.57 | +7.97 |
| Br5 | -69.601 | +0.10 | +3.91 | +9.80 |
| Br6 | -69.649 | +0.15 | +6.23 | +10.48 |
| Br7 | -69.696 | +0.20 | +6.96 | +11.80 |
| Br8 | -69.713 | +0.21 | +6.23 | +10.43 |
| Br9 | -69.266 | -0.23 | +6.49 | +10.96 |
| Br10 | -69.267 | -0.23 | +6.50 | +10.97 |
| Br11 | -69.623 | +0.13 | +4.09 | +10.27 |
| Br12 | -69.630 | +0.13 | +4.12 | +10.31 |
| Br13 | -69.595 | +0.10 | +3.89 | +9.77 |
| Br14 | -68.919 | -0.58 | +4.55 | +7.93 |

The Madelung potentials are Ewald sums over point charges at the other nuclei. A higher one binds electrons more tightly, but it leaves out the atom's own charge and the shapes of its neighbours, so it need not follow small shifts. Their energy, E = ½ Σ qV, is -3.01 eV per atom with the Bader charges and -10.15 with the nominal ones.

## Thermal conductivity of the lattice of polymorph S11

The phonons here are calculated in the learned interatomic potential that was used for the structure search.

Phonons carry heat in two ways. Each mode travels as a particle until it is scattered, which gives κ = Σ c·v·v·τ/V from its heat capacity c, group velocity v and lifetime τ. Where branches lie closer together than their widths, heat also passes between them like a wave. That second part, the coherence, comes from the terms of the Green–Kubo formula that join two different branches at one wave vector, each weighted by a Lorentzian of their difference in frequency with the sum of their widths. It is negligible in simple crystals, but its share grows with temperature, and it can dominate in large or soft cells. Both need the modes' widths, and so the cubic part of the energy.

### Polymorph S11

The structure (20 atoms in the primitive cell) is at rest in the potential, and its harmonic constants come from a supercell of 1340 atoms.

#### How anharmonic it is

Six supercells were drawn at each temperature from the harmonic phonons' own distribution of displacements, with zero-point motion and without modes under 0.3 THz. The measure is the rms of the force that the harmonic constants miss, over the rms of the whole force. The test's supercell is smaller than the phonons', and has harmonic constants of its own. Perturbation theory is taken here to be rough where that passes 0.4.

| T (K) | All atoms | B | Cu | Br | Pb |
| --- | --- | --- | --- | --- | --- |
| 100 | 0.251 | 0.218 | 0.168 | 0.286 | 0.247 |
| 300 | 0.437 | 0.334 | 0.277 | 0.500 | 0.379 |
| 600 | 0.632 | 0.445 | 0.504 | 0.695 | 0.559 |

#### Third-order force constants

Each atom of the primitive cell was moved by ±0.03 Å along each axis, together with each atom within 6.98 Å of it, in a supercell of 200 atoms. That took 34,992 supercells. From the force F on a third atom, Φ = −[F(+,+) − F(+,−) − F(−,+) + F(−,−)]/(4h²), where h is the step. The constants were kept for the 23,240 ordered sets of three atoms, the first in the primitive cell, that all lie within that range of one another. They should not depend on the order of the three, and averaging over the orders changed them by 0.55%. They should also sum to zero over any one atom, since moving the whole crystal costs nothing. The cut-off breaks that rule slightly, and restoring it changed them by 0.45%.

#### Widths

A mode decays into two others, or merges with one, at a rate given by the golden rule, and its width is that rate over 2π. The sum runs over a mesh of 420 wave vectors, of which 212 are distinct, with tetrahedra for the conservation of energy. Natural isotopes add a width that doesn't depend on temperature. Widths here are full widths in THz, and a lifetime is τ = 1/(2π × width). These are the optical modes at Γ. The rule fails for a mode that is wider than its frequency, and overstates the isotopes' width in a flat branch. No separate long-range electric term is added to the phonons, so the splitting of longitudinal from transverse optical modes is missing at Γ and rough near it.

| Mode | THz | Width at 100 K | 300 K | 600 K | From isotopes | Lifetime at 300 K (ps) |
| --- | --- | --- | --- | --- | --- | --- |
| 4 | 0.28 | 0.0094 | 0.0288 | 0.0576 | 0.0000 | 5.54 |
| 5 | 0.35 | 0.0116 | 0.0357 | 0.0715 | 0.0000 | 4.46 |
| 6 | 0.36 | 0.0118 | 0.0361 | 0.0724 | 0.0000 | 4.40 |
| 7 | 0.48 | 0.0155 | 0.0474 | 0.0949 | 0.0000 | 3.36 |
| 8 | 0.49 | 0.0162 | 0.0496 | 0.0993 | 0.0000 | 3.21 |
| 9 | 0.53 | 0.0209 | 0.0638 | 0.1278 | 0.0000 | 2.49 |
| 10 | 0.73 | 0.0291 | 0.0895 | 0.1795 | 0.0001 | 1.78 |
| 11 | 0.78 | 0.0266 | 0.0815 | 0.1634 | 0.0002 | 1.95 |
| 12 | 0.86 | 0.0264 | 0.0808 | 0.1618 | 0.0002 | 1.97 |
| 13 | 0.91 | 0.0267 | 0.0829 | 0.1663 | 0.0001 | 1.92 |
| 14 | 0.96 | 0.0648 | 0.1964 | 0.3933 | 0.0003 | 0.809 |
| 15 | 0.97 | 0.0490 | 0.1494 | 0.2993 | 0.0003 | 1.06 |
| 16 | 1.08 | 0.0354 | 0.1082 | 0.2167 | 0.0002 | 1.47 |
| 17 | 1.22 | 0.0401 | 0.1211 | 0.2424 | 0.0002 | 1.31 |
| 18 | 1.30 | 0.0329 | 0.1011 | 0.2027 | 0.0001 | 1.57 |
| 19 | 1.47 | 0.0373 | 0.1128 | 0.2258 | 0.0002 | 1.41 |
| 20 | 1.56 | 0.0737 | 0.2198 | 0.4394 | 0.0012 | 0.720 |
| 21 | 1.60 | 0.0904 | 0.2693 | 0.5382 | 0.0018 | 0.587 |
| 22 | 1.77 | 0.0403 | 0.1270 | 0.2552 | 0.0011 | 1.24 |
| 23 | 1.81 | 0.0623 | 0.1963 | 0.3945 | 0.0002 | 0.810 |
| 24 | 1.92 | 0.0626 | 0.1921 | 0.3852 | 0.0010 | 0.824 |
| 25 | 1.99 | 0.0580 | 0.1785 | 0.3579 | 0.0007 | 0.888 |
| 26 | 2.05 | 0.0623 | 0.1919 | 0.3848 | 0.0005 | 0.827 |
| 27 | 2.07 | 0.0669 | 0.2029 | 0.4062 | 0.0005 | 0.783 |
| 28 | 2.23 | 0.0404 | 0.1225 | 0.2453 | 0.0002 | 1.30 |
| 29 | 2.35 | 0.0782 | 0.2349 | 0.4701 | 0.0008 | 0.675 |
| 30 | 2.57 | 0.0795 | 0.2416 | 0.4839 | 0.0008 | 0.657 |
| 31 | 2.58 | 0.1058 | 0.3342 | 0.6719 | 0.0003 | 0.476 |
| 32 | 2.87 | 0.0739 | 0.2219 | 0.4438 | 0.0012 | 0.713 |
| 33 | 3.17 | 0.0156 | 0.0524 | 0.1062 | 0.0008 | 2.99 |
| 34 | 3.20 | 0.1165 | 0.3569 | 0.7153 | 0.0043 | 0.441 |
| 35 | 3.36 | 0.0454 | 0.1380 | 0.2766 | 0.0009 | 1.15 |
| 36 | 3.36 | 0.1256 | 0.3868 | 0.7757 | 0.0020 | 0.409 |
| 37 | 3.38 | 0.1129 | 0.3491 | 0.7005 | 0.0018 | 0.454 |
| 38 | 3.62 | 0.1219 | 0.3513 | 0.6998 | 0.0000 | 0.453 |
| 39 | 3.72 | 0.0190 | 0.0581 | 0.1166 | 0.0012 | 2.68 |
| 40 | 3.72 | 0.0788 | 0.2315 | 0.4624 | 0.0014 | 0.683 |
| 41 | 4.55 | 0.0031 | 0.0088 | 0.0174 | 0.0475 | 2.83 |
| 42 | 4.55 | 0.0031 | 0.0088 | 0.0176 | 0.0329 | 3.82 |
| 43 | 4.61 | 0.0041 | 0.0116 | 0.0231 | 0.0185 | 5.28 |
| 44 | 4.62 | 0.0041 | 0.0116 | 0.0231 | 0.0212 | 4.85 |
| 45 | 4.89 | 0.0827 | 0.2308 | 0.4583 | 0.0022 | 0.683 |
| 46 | 4.91 | 0.0773 | 0.2167 | 0.4304 | 0.0025 | 0.726 |
| 47 | 5.30 | 0.0466 | 0.1304 | 0.2591 | 0.0063 | 1.16 |
| 48 | 5.42 | 0.0330 | 0.0915 | 0.1816 | 0.0057 | 1.64 |
| 49 | 6.90 | 0.0319 | 0.0892 | 0.1772 | 0.0729 | 0.982 |
| 50 | 6.93 | 0.0562 | 0.1522 | 0.3013 | 0.0177 | 0.936 |
| 51 | 7.60 | 0.0128 | 0.0355 | 0.0704 | 0.0644 | 1.59 |
| 52 | 7.86 | 0.0298 | 0.0782 | 0.1541 | 0.0027 | 1.97 |
| 53 | 8.42 | 0.0002 | 0.0007 | 0.0013 | the rule fails | none |
| 54 | 8.42 | 0.0003 | 0.0007 | 0.0013 | the rule fails | none |
| 55 | 11.14 | 0.0001 | 0.0002 | 0.0003 | the rule fails | none |
| 56 | 11.14 | 0.0001 | 0.0002 | 0.0003 | the rule fails | none |
| 57 | 24.23 | 0.0245 | 0.0829 | 0.1697 | the rule fails | none |
| 58 | 24.46 | 0.0220 | 0.0732 | 0.1492 | 0.3558 | 0.371 |
| 59 | 25.02 | 0.0735 | 0.1967 | 0.3847 | 0.9428 | 0.140 |
| 60 | 25.31 | 0.0390 | 0.1024 | 0.1994 | 0.5048 | 0.262 |

Over the whole mesh at 300 K, with the branches numbered by frequency and the means weighted by heat capacity:

| Branch | Mean THz | Heat capacity (kJ/(m³ K)) | Mean speed (km/s) | Mean width (THz) | Particle conductivity (mW/(m K)) |
| --- | --- | --- | --- | --- | --- |
| 1 | 0.50 | 22.7 | 0.511 | 0.0727 | 7.1 |
| 2 | 0.59 | 22.9 | 0.531 | 0.0770 | 10.2 |
| 3 | 0.67 | 22.9 | 0.531 | 0.0781 | 8.6 |
| 4 | 0.72 | 22.9 | 0.469 | 0.0826 | 6.6 |
| 5 | 0.78 | 22.9 | 0.492 | 0.0851 | 7.2 |
| 6 | 0.82 | 22.9 | 0.454 | 0.0922 | 5.2 |
| 7 | 0.86 | 22.9 | 0.473 | 0.0877 | 4.9 |
| 8 | 0.91 | 22.9 | 0.453 | 0.0852 | 7.2 |
| 9 | 0.98 | 22.9 | 0.535 | 0.0931 | 6.0 |
| 10 | 1.03 | 22.9 | 0.455 | 0.0998 | 3.3 |
| 11 | 1.08 | 22.9 | 0.509 | 0.1041 | 4.3 |
| 12 | 1.14 | 22.9 | 0.392 | 0.1134 | 2.3 |
| 13 | 1.18 | 22.9 | 0.422 | 0.1155 | 2.6 |
| 14 | 1.25 | 22.9 | 0.532 | 0.1202 | 5.2 |
| 15 | 1.31 | 22.9 | 0.581 | 0.1276 | 7.4 |
| 16 | 1.39 | 22.8 | 0.530 | 0.1357 | 12.2 |
| 17 | 1.46 | 22.8 | 0.433 | 0.1426 | 5.7 |
| 18 | 1.52 | 22.8 | 0.381 | 0.1544 | 3.5 |
| 19 | 1.59 | 22.8 | 0.318 | 0.1777 | 1.8 |
| 20 | 1.65 | 22.8 | 0.354 | 0.2038 | 1.9 |
| 21 | 1.70 | 22.8 | 0.330 | 0.1915 | 1.2 |
| 22 | 1.76 | 22.8 | 0.296 | 0.1551 | 1.6 |
| 23 | 1.83 | 22.8 | 0.372 | 0.1682 | 2.4 |
| 24 | 1.89 | 22.8 | 0.298 | 0.1895 | 0.9 |
| 25 | 1.95 | 22.8 | 0.363 | 0.1777 | 2.8 |
| 26 | 2.06 | 22.7 | 0.814 | 0.1523 | 18.1 |
| 27 | 2.21 | 22.7 | 0.549 | 0.1804 | 7.7 |
| 28 | 2.29 | 22.7 | 0.487 | 0.1754 | 3.3 |
| 29 | 2.45 | 22.6 | 0.897 | 0.1570 | 17.8 |
| 30 | 2.62 | 22.6 | 0.662 | 0.1976 | 11.0 |
| 31 | 2.72 | 22.6 | 0.509 | 0.2174 | 6.1 |
| 32 | 2.88 | 22.5 | 1.135 | 0.1827 | 31.5 |
| 33 | 3.05 | 22.5 | 0.780 | 0.2408 | 11.2 |
| 34 | 3.23 | 22.4 | 0.746 | 0.2387 | 9.1 |
| 35 | 3.35 | 22.4 | 0.600 | 0.2471 | 4.2 |
| 36 | 3.50 | 22.3 | 0.745 | 0.1709 | 11.7 |
| 37 | 3.76 | 22.3 | 0.595 | 0.1534 | 5.3 |
| 38 | 3.93 | 22.2 | 0.838 | 0.1673 | 10.7 |
| 39 | 4.10 | 22.1 | 0.586 | 0.2187 | 5.4 |
| 40 | 4.25 | 22.1 | 0.572 | 0.2340 | 3.6 |
| 41 | 4.47 | 22.0 | 0.149 | 0.1335 | 0.3 |
| 42 | 4.51 | 22.0 | 0.099 | 0.0851 | 0.2 |
| 43 | 4.56 | 21.9 | 0.084 | 0.0581 | 0.2 |
| 44 | 4.58 | 21.9 | 0.101 | 0.0689 | 0.2 |
| 45 | 4.66 | 21.9 | 0.162 | 0.1080 | 0.5 |
| 46 | 4.73 | 21.9 | 0.301 | 0.1586 | 1.0 |
| 47 | 5.15 | 21.7 | 0.403 | 0.1601 | 1.5 |
| 48 | 5.28 | 21.6 | 0.521 | 0.1278 | 2.8 |
| 49 | 6.92 | 20.7 | 0.158 | 0.1315 | 0.5 |
| 50 | 7.05 | 20.7 | 0.376 | 0.0998 | 2.6 |
| 51 | 7.57 | 20.3 | 0.244 | 0.0862 | 1.2 |
| 52 | 7.67 | 20.3 | 0.375 | 0.0991 | 2.3 |
| 53 | 8.42 | 19.8 | 0.019 | the rule fails | 0.0 |
| 54 | 8.42 | 19.8 | 0.019 | the rule fails | 0.0 |
| 55 | 11.20 | 17.7 | 0.099 | the rule fails | 0.0 |
| 56 | 11.20 | 17.7 | 0.099 | the rule fails | 0.0 |
| 57 | 24.24 | 7.4 | 0.264 | the rule fails | 0.0 |
| 58 | 24.27 | 7.4 | 0.350 | 3.3911 | 0.1 |
| 59 | 24.91 | 7.0 | 0.793 | 1.2442 | 0.2 |
| 60 | 24.93 | 7.0 | 0.818 | 1.2196 | 0.3 |

The heat capacity comes to 1.27 MJ/(m³ K), and the last column to 0.293 W/(m K). The mean mode moves at 0.45 km/s and has a width of 0.26 THz, against a mean spacing between branches of 25.49/60 = 0.42 THz. Weighted by the particle conductivity, the median speed is 1.41 km/s, the median lifetime 2.1 ps and the median mean free path 3.1 nm.

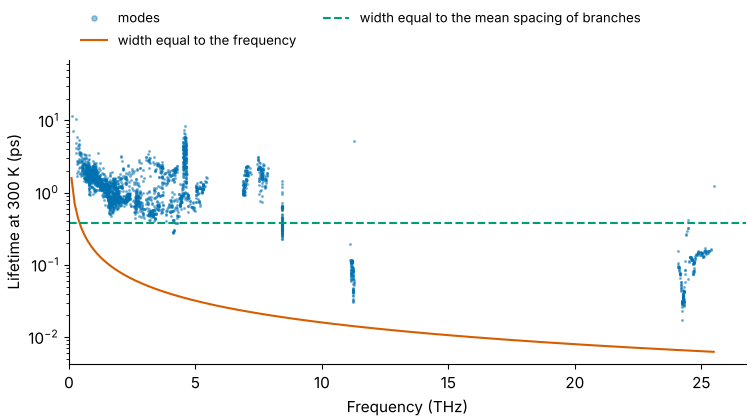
The lifetimes at 300 K of 2,500 modes of S11, picked at random from the mesh's distinct wave vectors. Modes below the dashed line overlap their neighbours, as do some above it where branches crowd. Below the solid line a mode would hardly oscillate, and none of those drawn lies there. The short lifetimes in flat branches from 8.4 THz up are probably artefacts of the rule for isotopes, which fails there.

#### The conductivity

Conductivities are in W/(m K). x, y and z are the Cartesian axes in which the conventional cell's unit vectors are a = (−1.000, 0.000, 0.000), b = (0.117, 0.993, 0.000), c = (−0.008, −0.063, −0.998).

| T (K) | xx | yy | zz | yz | xz | xy | Mean as particles | Mean between branches | Mean in total | Width ÷ frequency, capped at 100%, mean by heat capacity |
| --- | --- | --- | --- | --- | --- | --- | --- | --- | --- | --- |
| 50 | 1.524 | 2.368 | 0.187 | 0.009 | 0.002 | −0.903 | 1.271 | 0.089 | 1.360 | 1.4% |
| 100 | 0.984 | 1.643 | 0.142 | 0.002 | −0.004 | −0.666 | 0.798 | 0.125 | 0.923 | 2.6% |
| 150 | 0.734 | 1.236 | 0.133 | −0.001 | −0.005 | −0.498 | 0.561 | 0.140 | 0.701 | 3.7% |
| 200 | 0.597 | 1.006 | 0.132 | −0.002 | −0.006 | −0.399 | 0.431 | 0.148 | 0.578 | 4.7% |
| 300 | 0.454 | 0.761 | 0.135 | −0.004 | −0.007 | −0.292 | 0.293 | 0.157 | 0.450 | 6.8% |
| 400 | 0.380 | 0.633 | 0.140 | −0.004 | −0.008 | −0.235 | 0.222 | 0.162 | 0.384 | 8.9% |
| 500 | 0.335 | 0.554 | 0.145 | −0.005 | −0.008 | −0.199 | 0.179 | 0.166 | 0.345 | 11.0% |
| 600 | 0.305 | 0.501 | 0.150 | −0.005 | −0.009 | −0.175 | 0.149 | 0.169 | 0.318 | 13.0% |
| 750 | 0.275 | 0.447 | 0.157 | −0.005 | −0.010 | −0.150 | 0.120 | 0.173 | 0.293 | 16.2% |
| 900 | 0.255 | 0.411 | 0.164 | −0.005 | −0.010 | −0.133 | 0.101 | 0.176 | 0.277 | 19.3% |

At 300 K the principal values are 0.134, 0.278 and 0.937, and the terms between branches give 35% of the mean. From 300 to 600 K the mean goes as T to the power −0.50, where particles with a classical heat capacity would give −1. The value at 50 K hangs on few modes, and is the least sure.

With the heat capacity C, the mean conductivity gives the diffusivity κ/C, which sets how fast a change of temperature spreads, and the effusivity √(κC), which sets how much heat a surface takes up.

| T (K) | κ (W/(m K)) | C (MJ/(m³ K)) | Diffusivity (mm²/s) | Effusivity (W √s/(m² K)) |
| --- | --- | --- | --- | --- |
| 100 | 0.923 | 1.02 | 0.907 | 970 |
| 300 | 0.450 | 1.27 | 0.355 | 760 |
| 600 | 0.318 | 1.34 | 0.238 | 650 |

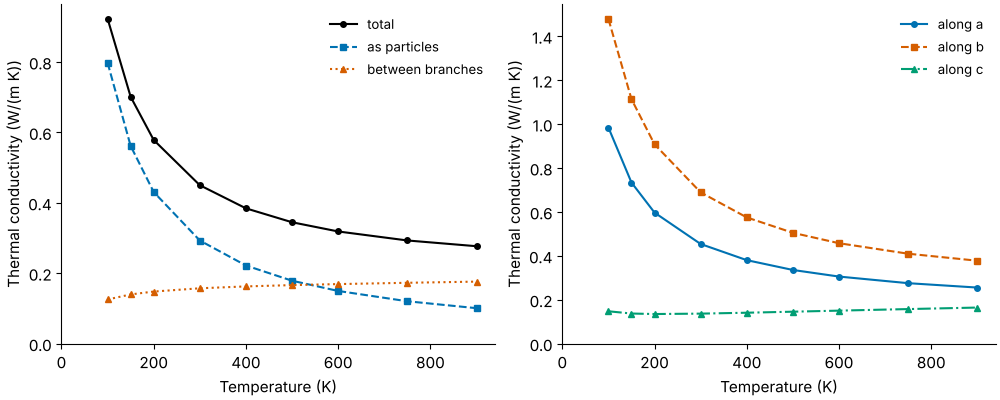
The lattice's thermal conductivity of S11, from the first run (on a mesh, with Lorentzian lines), as the mean over directions with its two parts (left), and in total along the conventional cell's axes (right).

#### Which phonons carry it

| Frequency (THz) | Particle conductivity at 300 K (mW/(m K)) |
| --- | --- |
| 0.00 to 1.27 | 94.4 |
| 1.27 to 2.55 | 75.6 |
| 2.55 to 3.82 | 89.6 |
| 3.82 to 5.10 | 22.3 |
| 5.10 to 6.37 | 3.8 |
| 6.37 to 7.65 | 5.0 |
| 7.65 to 8.92 | 1.6 |
| 8.92 to 10.20 | 0.0 |
| 10.20 to 11.47 | 0.0 |
| 11.47 to 12.75 | 0.0 |
| 12.75 to 14.02 | 0.0 |
| 14.02 to 15.30 | 0.0 |
| 15.30 to 16.57 | 0.0 |
| 16.57 to 17.85 | 0.0 |
| 17.85 to 19.12 | 0.0 |
| 19.12 to 20.40 | 0.0 |
| 20.40 to 21.67 | 0.0 |
| 21.67 to 22.95 | 0.0 |
| 22.95 to 24.22 | 0.0 |
| 24.22 to 25.50 | 0.6 |

| Mean free path up to (nm) | Share of the particle conductivity |
| --- | --- |
| 0.24 | 1.2% |
| 0.48 | 5.3% |
| 0.96 | 17.4% |
| 1.9 | 34.4% |
| 3.9 | 59.0% |
| 7.7 | 86.3% |
| 15 | 99.0% |

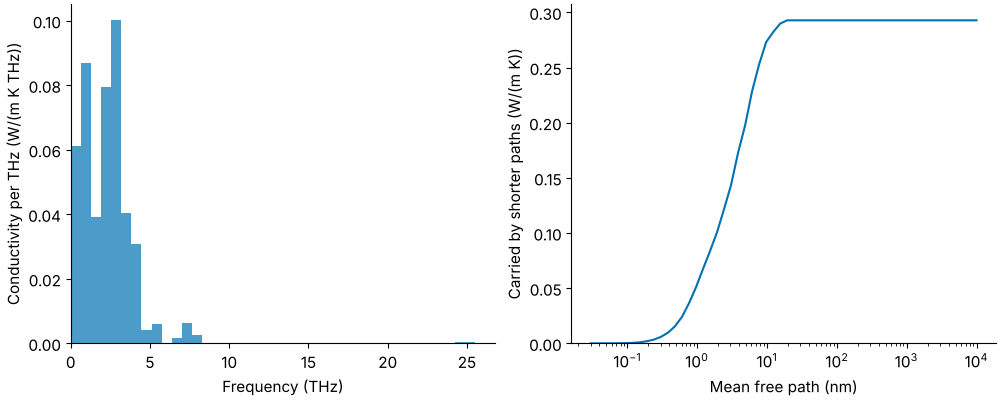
Which phonons of S11 carry the particle part of the conductivity at 300 K, by frequency (left) and accumulated over mean free path (right). Half of it comes from under 2.2 THz, and half from paths shorter than 3.1 nm.

Walls a distance L apart add a rate of about v/L to each mode. This is the mean conductivity with them, taking the terms between branches as unchanged, beside that of an isotopically pure crystal.

| T (K) | Large crystal | L = 10 nm | L = 30 nm | L = 100 nm | L = 1,000 nm | No isotopes |
| --- | --- | --- | --- | --- | --- | --- |
| 100 | 0.923 | 0.545 | 0.715 | 0.838 | 0.913 | unbounded in this theory |
| 300 | 0.450 | 0.376 | 0.417 | 0.439 | 0.449 | unbounded in this theory |
| 600 | 0.318 | 0.296 | 0.310 | 0.316 | 0.318 | unbounded in this theory |

#### Convergence

At 300 K, as means over directions in W/(m K):

| Run | Wave vectors | Range of the constants (Å) | As particles | Between branches | Total |
| --- | --- | --- | --- | --- | --- |
| Main | 420 | 6.98 | 0.293 | 0.157 | 0.450 |
| Coarser mesh | 140 | 6.98 | 0.294 | 0.155 | 0.449 |
| Coarser mesh and shorter range | 140 | 5.72 | 0.298 | 0.153 | 0.451 |

The runs' differences give an error bar on the mean at 300 K. Where the finer mesh gives more, what a mesh misses is taken to go as its spacing.

| Source | Arithmetic | Change (W/(m K)) |
| --- | --- | --- |
| Mesh, carried on to an endless one | (0.450 − 0.449)/(∛(420/140) − 1) | 0.002 |
| Range of the constants | 0.451 − 0.449 | 0.002 |

The root of the sum of their squares is 0.003 W/(m K).

A finite mesh misses the longest sound waves, and relaxation times treat collisions that keep the crystal momentum as if they resisted the flow. Both tend to make the value too low, and leaving out four-phonon scattering and defects makes it too high.

### The polymorph's values

At 300 K the mean is 0.450 ± 0.003 W/(m K). That bar is the mean's alone, and covers the mesh and the range of the third-order constants, but those constants weren't tested against DFT for S11. It doesn't cover the harmonic supercell's size, four-phonon scattering, the shift of frequencies with temperature or defects, which may matter more.

At 300 K S11 conducts 0.454, 0.689 and 0.136 W/(m K) along its conventional axes a, b and c. Half of its particle part comes from mean free paths under 3.1 nm, and grains of 30 nm would bring the mean down to 0.417 W/(m K).

The formula for the coherence counts beating within one layer, chain or molecular unit as flow, even where no force joins that unit to the next. So it can overstate the conductivity across weak bonds, and with it the mean, which the bar doesn't cover. The potential has no spins, so magnetic order, its heat capacity and its coupling to the lattice are left out. In S11 44% of the rms force at 300 K isn't harmonic, so its values at that temperature and above are rough. No separate long-range electric term is added to the phonons, so the splitting of longitudinal from transverse optical modes is missing at Γ and rough near it. The values are for a perfect crystal, and assume that the phase survives at each temperature.



Further known sources of error: the mesh of k-points or wave vectors; the Lorentzian lines, which overstate the terms between branches.

## Inelastic neutron scattering of polymorph S11

The phonons here are calculated in the learned interatomic potential that was used for the structure search.

A neutron that creates a phonon loses that phonon's energy, so the scattering at each momentum transfer Q maps the spectrum. For one mode of angular frequency ω and eigenvector e, the strength is |Σ b·exp(−Q·U·Q/2)·(Q·e)/√m|²·(n + 1)·ħ/(2ω). Σ runs over the primitive cell's N atoms, b is the natural element's coherent scattering length in pymatgen's table, U the atom's mean square displacement, m its mass and n the mode's occupation. The dynamical matrix is taken at Q with the atoms' positions in its phases, so e already holds the phase factor through which the atoms interfere. S(Q, E) is the sum of the strengths in an energy bin, averaged over the directions of Q, and divided by N and by the bin's width. Modes under 0.1 THz are left out.

### Polymorph S11

The phonons are the learned potential's, from a supercell of 1340 atoms. In each of 40 shells of Q, 0.25 1/Å thick, 100 vectors were drawn at random. The table gives S(Q, E) in thousandths of fm² per meV and atom, averaged over ranges of Q in 1/Å. Empty rows are skipped. Below the optical modes the scattering comes from few of the vectors, and is the least sure. Warming fills the low modes, but its thermal factor also weakens every one-phonon line, so the warm spectrum can lie under the cold one at high energies.

| Energy (meV) | 20 K, Q 0 to 2 | 20 K, Q 2 to 4 | 20 K, Q 4 to 6 | 20 K, Q 6 to 8 | 20 K, Q 8 to 10 | 300 K, Q 2 to 10 |
| --- | --- | --- | --- | --- | --- | --- |
| 0.0 to 2.6 | 16.9 | 136.7 | 346.6 | 597.9 | 791.4 | 901.1 |
| 2.6 to 5.2 | 28.8 | 232.0 | 583.4 | 1039.4 | 1371.7 | 847.2 |
| 5.2 to 7.8 | 16.2 | 109.3 | 286.4 | 486.1 | 692.3 | 344.9 |
| 7.8 to 10.4 | 6.2 | 45.8 | 115.4 | 191.0 | 290.7 | 121.4 |
| 10.4 to 13.1 | 3.2 | 29.3 | 65.8 | 118.4 | 175.1 | 66.2 |
| 13.1 to 15.7 | 2.4 | 21.3 | 50.1 | 93.6 | 132.8 | 49.7 |
| 15.7 to 18.3 | 2.0 | 13.4 | 34.3 | 58.9 | 84.4 | 25.9 |
| 18.3 to 20.9 | 2.9 | 23.5 | 55.3 | 97.6 | 131.5 | 23.1 |
| 20.9 to 23.5 | 0.9 | 6.0 | 14.1 | 25.1 | 41.0 | 12.4 |
| 26.1 to 28.7 | 0.7 | 2.2 | 7.4 | 13.5 | 19.3 | 4.9 |
| 28.7 to 31.3 | 1.5 | 5.3 | 15.1 | 27.9 | 42.3 | 11.2 |
| 31.3 to 33.9 | 1.0 | 3.5 | 10.8 | 22.3 | 29.0 | 7.7 |
| 33.9 to 36.5 | 0.8 | 4.2 | 10.0 | 16.5 | 23.7 | 2.5 |
| 44.4 to 47.0 | 1.7 | 12.5 | 30.7 | 52.1 | 69.2 | 10.0 |
| 99.2 to 101.8 | 1.1 | 6.8 | 17.0 | 27.7 | 38.7 | 4.6 |
| 101.8 to 104.4 | 0.6 | 3.6 | 9.6 | 15.1 | 22.3 | 2.6 |
| 104.4 to 107.0 | 0.2 | 1.1 | 2.3 | 3.7 | 6.3 | 0.7 |

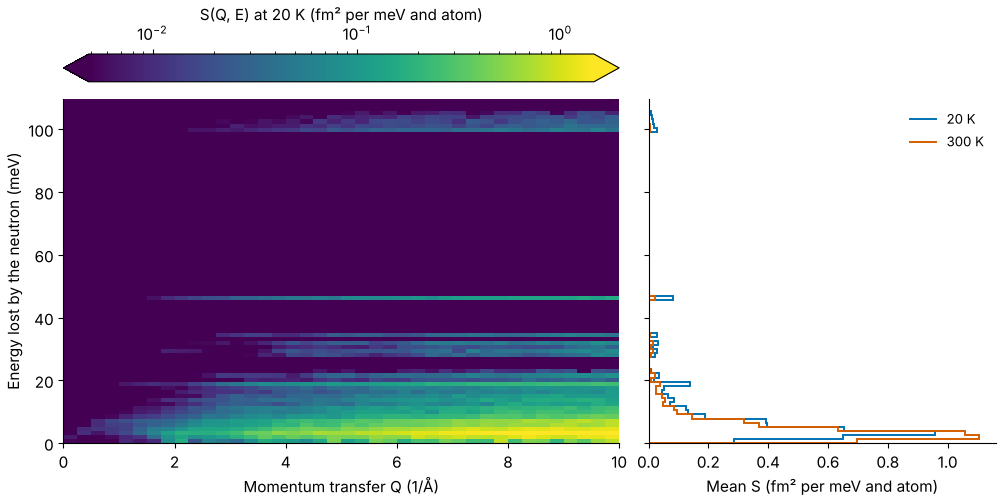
The coherent one-phonon scattering by a powder of S11 at 20 K (left, on a logarithmic scale), and its mean over Q from 2 to 10 1/Å at two temperatures (right). The speckle comes from sampling 100 vectors in each shell of Q.

These are the peaks of the mean spectrum at 20 K. A peak is a bin, 1.31 meV wide, that stands over three combined standard errors above the dip between it and any higher one. The search starts after the first bin that lies wholly above 0.1 THz, and at most the ten highest are listed.

| Energy (meV) | THz | S (fm² per meV and atom) | Standard error of S over ten batches of directions |
| --- | --- | --- | --- |
| 3.3 | 0.79 | 0.9590 | ±0.0126 |
| 13.7 | 3.31 | 0.0843 | ±0.0030 |
| 18.9 | 4.58 | 0.1372 | ±0.0016 |
| 21.5 | 5.21 | 0.0353 | ±0.0012 |
| 29.4 | 7.10 | 0.0297 | ±0.0015 |
| 32.0 | 7.73 | 0.0328 | ±0.0013 |
| 34.6 | 8.36 | 0.0272 | ±0.0007 |
| 46.3 | 11.20 | 0.0822 | ±0.0021 |
| 99.8 | 24.14 | 0.0278 | ±0.0006 |

### Limits

As a test, six supercells were drawn from the harmonic phonons' own distribution of displacements, with zero-point motion. This is the rms force that the harmonic constants miss in them, as a share of the whole, at the first of 100, 300 and 600 K where it passes 40%. The test's supercell is smaller than the phonons', and has harmonic constants of its own. A large share need not shift an element's mean frequency much.

| T (K) | All atoms of S11 | B | Cu | Br | Pb |
| --- | --- | --- | --- | --- | --- |
| 300 | 44% | 33% | 28% | 50% | 38% |

The bars cover the sampling alone. Incoherent scattering, absorption, scattering by several phonons and the modes' widths are left out, as is which Q and E an instrument can reach. In S11 44% of the rms force at 300 K isn't harmonic, so its values at that temperature and above are rough. No separate long-range electric term is added to the phonons, so the splitting of longitudinal from transverse optical modes is missing at Γ and rough near it. Neutrons are strongly absorbed by natural B, and that absorption is left out. The potential has no spins, and magnetic scattering is left out.

## Powder patterns and thermal motion of polymorph S11

DFT here is VASP in r²SCAN+rVV10.

The phonons here are calculated in the learned interatomic potential that was used for the structure search.

A powder pattern is how a laboratory would recognise the phase. The lines' places follow from the cell by Bragg's law, λ = 2d sin θ, and their strengths from the structure factor F = Σ f·exp(−2π² g·U·g)·exp(2πi g·r), summed over the atoms. Here g is the reciprocal vector of length 1/d, r an atom's place, U its tensor of mean square displacements, and f its scattering strength. For X-rays f starts at the atomic number and falls with sin θ/λ, and for neutrons it's a fixed length, which doesn't grow with the atomic number. Both come from standard tables for neutral, natural atoms. The wavelength is set to λ = 1.5406 Å (copper Kα₁) throughout.

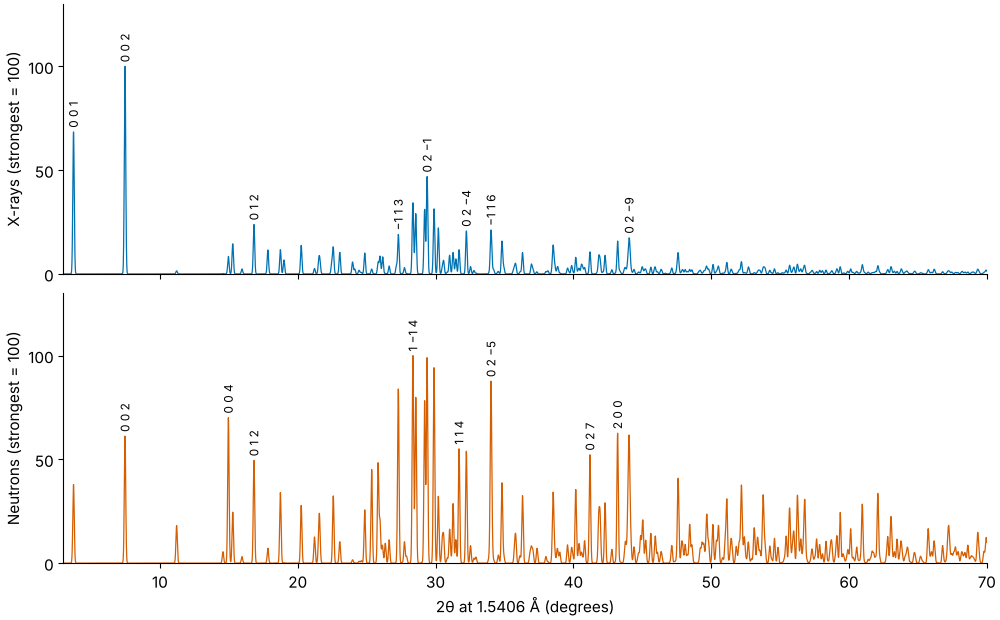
The calculated powder pattern of S11, for X-rays (top) and neutrons (bottom). Lines are given a full width of 0.12°, and some strong peaks are labelled, in the conventional cell of S11, by the reflection that adds the most at their top.

### Polymorph S11

DFT's static cell, in P1, has a = 4.210, b = 6.123 and c = 23.704 Å, with α = 93.7°, β = 90.0° and γ = 96.3°. No thermal expansion could be calculated for it, so that cell is used, and a warm sample's lines would shift.

#### Thermal motion

An atom of mass m has U = Σ E·e·e*/(m·ω²), averaged over the mesh's wave vectors and summed over the branches, where E is a mode's energy with its zero-point part and e the atom's part of its eigenvector. These come from the learned potential's harmonic phonons, on a mesh of 20×14×4. A finite mesh misses a little of the longest waves' motion. At 300 K the distinct sites have the following, in Å², with B = 8π²U for the mean.

| Element and Wyckoff letter | x | y | z | Least U | Middle | Greatest | Mean U | B |
| --- | --- | --- | --- | --- | --- | --- | --- | --- |
| B a | 0.4538 | 0.9660 | 0.2705 | 0.0396 | 0.0420 | 0.0444 | 0.0420 | 3.32 |
| B a | 0.2567 | 0.8641 | 0.7469 | 0.0396 | 0.0420 | 0.0444 | 0.0420 | 3.31 |
| Cu a | 0.6045 | 0.6667 | 0.5092 | 0.0136 | 0.0278 | 0.0456 | 0.0290 | 2.29 |
| Cu a | 0.1109 | 0.1654 | 0.5091 | 0.0136 | 0.0278 | 0.0456 | 0.0290 | 2.29 |
| Br a | 0.1469 | 0.9991 | 0.8177 | 0.0388 | 0.0544 | 0.1048 | 0.0660 | 5.21 |
| Br a | 0.1084 | 0.5672 | 0.7255 | 0.0367 | 0.0731 | 0.1061 | 0.0720 | 5.68 |
| Br a | 0.5181 | 0.0350 | 0.6967 | 0.0409 | 0.0592 | 0.0833 | 0.0611 | 4.83 |
| Br a | 0.6232 | 0.5060 | 0.8654 | 0.0335 | 0.0401 | 0.0692 | 0.0476 | 3.76 |
| Br a | 0.5170 | 0.3698 | 0.5714 | 0.0160 | 0.0273 | 0.0425 | 0.0286 | 2.26 |
| Br a | 0.6015 | 0.2631 | 0.2918 | 0.0368 | 0.0730 | 0.1062 | 0.0720 | 5.68 |
| Br a | 0.5629 | 0.8311 | 0.1997 | 0.0388 | 0.0547 | 0.1048 | 0.0661 | 5.22 |
| Br a | 0.1937 | 0.7952 | 0.3209 | 0.0410 | 0.0593 | 0.0833 | 0.0612 | 4.83 |
| Br a | 0.6480 | 0.6633 | 0.0453 | 0.0277 | 0.0397 | 0.0489 | 0.0387 | 3.06 |
| Br a | 0.0597 | 0.1686 | 0.9716 | 0.0277 | 0.0397 | 0.0489 | 0.0388 | 3.06 |
| Br a | 0.6937 | 0.9674 | 0.4484 | 0.0162 | 0.0272 | 0.0388 | 0.0274 | 2.16 |
| Br a | 0.0223 | 0.8640 | 0.5697 | 0.0162 | 0.0272 | 0.0388 | 0.0274 | 2.16 |
| Br a | 0.1993 | 0.4616 | 0.4468 | 0.0160 | 0.0273 | 0.0425 | 0.0286 | 2.26 |
| Br a | 0.0843 | 0.3249 | 0.1515 | 0.0335 | 0.0402 | 0.0694 | 0.0477 | 3.77 |
| Pb a | 0.5677 | 0.1965 | 0.0744 | 0.0300 | 0.0321 | 0.0495 | 0.0372 | 2.94 |
| Pb a | 0.1399 | 0.6353 | 0.9424 | 0.0300 | 0.0321 | 0.0495 | 0.0372 | 2.94 |

| T (K) | Mean U of B | Mean U of Cu | Mean U of Br | Mean U of Pb |
| --- | --- | --- | --- | --- |
| 0 | 0.0049 | 0.0030 | 0.0037 | 0.0021 |
| 100 | 0.0157 | 0.0102 | 0.0167 | 0.0126 |
| 200 | 0.0287 | 0.0195 | 0.0327 | 0.0249 |
| 300 | 0.0420 | 0.0290 | 0.0488 | 0.0372 |
| 400 | 0.0554 | 0.0385 | 0.0650 | 0.0496 |
| 600 | 0.0824 | 0.0577 | 0.0974 | 0.0743 |
| 900 | 0.1231 | 0.0864 | 0.1460 | 0.1114 |

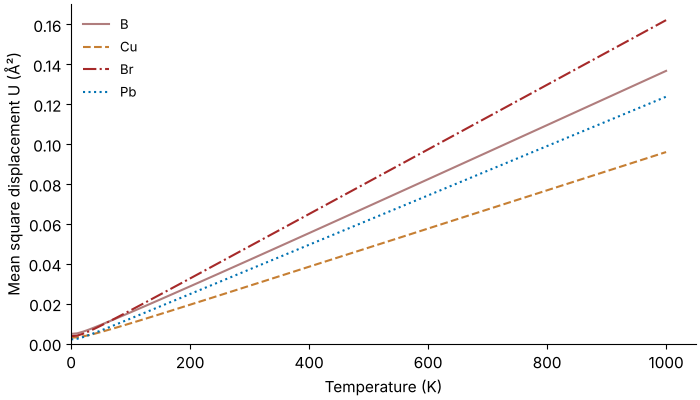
The harmonic mean square displacement along one direction in S11, averaged over directions and over each element's atoms. What remains at 0 K is zero-point motion.

#### The strongest X-ray line, worked through

For 0 0 2, d = 11.8271 Å, so 2θ = 7.47° and sin θ/λ = 0.0423 per Å. Each element's sum is over its atoms in the calculated cell of 20, and holds their phases and thermal factors.

| Element | f (electrons) | Sum, real part | Imaginary part |
| --- | --- | --- | --- |
| B | 4.80 | −1.954 | −0.215 |
| Cu | 28.60 | 1.977 | 0.229 |
| Br | 34.49 | −0.501 | −0.045 |
| Pb | 81.09 | 1.334 | 0.141 |

Adding f times each sum gives |F| = 138.9 electrons. The line's strength is |F|² times the number of equivalent reflections, 2, times the Lorentz and polarisation factor (1 + cos²2θ)/(sin²θ·cos θ) = 468.5. Neutrons have the same form without the factor 1 + cos²2θ.

#### Lines

From 2θ = 3.1° to 70°, 367 distinct reflections reach 1% of the strongest for X-rays or for neutrons. These are the 150 strongest. Reflections that overlap are listed apart.

| h k l | d (Å) | 2θ (°) | Equivalents | X-ray F (electrons) | X-ray strength (strongest = 100) | Neutron F (fm) | Neutron strength (strongest = 100) |
| --- | --- | --- | --- | --- | --- | --- | --- |
| 0 0 1 | 23.6541 | 3.73 | 2 | 57.3 | 68.5 | 5.6 | 48.5 |
| 0 0 2 | 11.8271 | 7.47 | 2 | 138.9 | 100.0 | 14.1 | 78.4 |
| 0 0 3 | 7.8847 | 11.21 | 2 | 25.5 | 1.5 | 11.5 | 23.1 |
| 0 1 0 | 6.0726 | 14.57 | 2 | 12.3 | 0.2 | 8.2 | 7.1 |
| 0 0 4 | 5.9135 | 14.97 | 2 | 81.4 | 8.4 | 30.2 | 89.8 |
| 0 1 1 | 5.7920 | 15.29 | 2 | 109.1 | 14.5 | 18.2 | 31.4 |
| 0 1 2 | 5.2650 | 16.83 | 2 | 154.3 | 23.8 | 28.4 | 63.4 |
| 0 1 −3 | 4.9697 | 17.83 | 2 | 114.0 | 11.5 | 11.5 | 9.2 |
| 0 0 5 | 4.7308 | 18.74 | 2 | 120.8 | 11.7 | 26.2 | 43.6 |
| 0 1 −4 | 4.3812 | 20.25 | 2 | 141.8 | 13.7 | 25.6 | 35.6 |
| 1 0 0 | 4.1840 | 21.22 | 2 | 64.9 | 2.6 | 18.0 | 16.2 |
| 1 0 −1 | 4.1256 | 21.52 | 2 | 88.9 | 4.8 | 15.5 | 11.6 |
| 1 0 1 | 4.1144 | 21.58 | 2 | 87.4 | 4.6 | 21.9 | 23.2 |
| 1 0 2 | 3.9346 | 22.58 | 2 | 147.5 | 11.9 | 30.5 | 41.2 |
| 0 1 −5 | 3.8554 | 23.05 | 2 | 141.1 | 10.4 | 17.7 | 13.2 |
| −1 1 1 | 3.5784 | 24.86 | 2 | 150.5 | 10.1 | 29.9 | 32.9 |
| 1 −1 2 | 3.5087 | 25.36 | 2 | 74.1 | 2.3 | 40.4 | 57.8 |
| −1 1 2 | 3.4462 | 25.83 | 2 | 116.0 | 5.5 | 42.4 | 61.3 |
| 1 0 −4 | 3.4284 | 25.97 | 2 | 144.1 | 8.4 | 27.6 | 25.7 |
| 1 0 4 | 3.4028 | 26.17 | 2 | 142.5 | 8.1 | 13.4 | 6.0 |
| 0 0 7 | 3.3792 | 26.35 | 2 | 26.7 | 0.3 | 19.3 | 12.3 |
| 1 −1 3 | 3.3442 | 26.63 | 2 | 99.5 | 3.8 | 21.2 | 14.4 |
| 1 1 −1 | 3.2679 | 27.27 | 2 | 35.6 | 0.5 | 23.0 | 16.2 |
| −1 1 3 | 3.2637 | 27.30 | 2 | 225.5 | 18.6 | 55.5 | 94.4 |
| 0 1 6 | 3.2127 | 27.75 | 2 | 93.0 | 3.1 | 21.1 | 13.2 |
| 1 0 −5 | 3.1465 | 28.34 | 2 | 217.2 | 15.9 | 41.7 | 49.7 |
| 1 −1 4 | 3.1437 | 28.37 | 2 | 239.8 | 19.4 | 53.7 | 82.3 |
| 1 1 2 | 3.1281 | 28.51 | 2 | 121.1 | 4.9 | 18.3 | 9.5 |
| 1 0 5 | 3.1219 | 28.57 | 2 | 281.6 | 26.3 | 58.8 | 97.2 |
| −1 1 4 | 3.0551 | 29.21 | 2 | 312.9 | 31.0 | 60.9 | 100.0 |
| 0 1 −7 | 3.0378 | 29.38 | 2 | 138.5 | 6.0 | 36.0 | 34.5 |
| 0 2 −1 | 3.0366 | 29.39 | 2 | 348.2 | 37.9 | 58.5 | 91.3 |
| 0 2 −2 | 2.9881 | 29.88 | 2 | 231.4 | 16.2 | 52.5 | 71.3 |
| 1 1 3 | 2.9855 | 29.90 | 2 | 232.2 | 16.2 | 45.2 | 52.8 |
| 0 0 8 | 2.9568 | 30.20 | 2 | 274.3 | 22.2 | 40.4 | 41.3 |
| 1 −1 5 | 2.9295 | 30.49 | 2 | 99.9 | 2.9 | 23.7 | 13.9 |
| 1 1 −4 | 2.9203 | 30.59 | 2 | 145.1 | 6.0 | 25.2 | 15.7 |
| 1 0 −6 | 2.8807 | 31.02 | 2 | 179.3 | 9.0 | 28.4 | 19.4 |
| 1 0 6 | 2.8580 | 31.27 | 2 | 194.6 | 10.4 | 39.4 | 36.8 |
| −1 1 5 | 2.8402 | 31.47 | 2 | 163.6 | 7.2 | 24.9 | 14.5 |
| 1 1 4 | 2.8197 | 31.71 | 2 | 209.7 | 11.7 | 55.3 | 70.7 |
| 0 2 −4 | 2.7753 | 32.23 | 2 | 219.7 | 12.4 | 44.1 | 43.6 |
| 0 2 3 | 2.7737 | 32.25 | 2 | 184.0 | 8.7 | 34.4 | 26.6 |
| 1 1 −5 | 2.7495 | 32.54 | 2 | 119.0 | 3.6 | 22.1 | 10.8 |
| 0 2 −5 | 2.6342 | 34.01 | 2 | 208.6 | 9.9 | 54.5 | 60.4 |
| −1 1 6 | 2.6318 | 34.04 | 2 | 210.7 | 10.1 | 49.3 | 49.2 |
| 0 0 9 | 2.6282 | 34.09 | 2 | 122.0 | 3.4 | 27.1 | 14.9 |
| 1 1 −6 | 2.5745 | 34.82 | 2 | 267.5 | 15.5 | 50.3 | 49.2 |
| −1 2 2 | 2.5103 | 35.74 | 2 | 116.1 | 2.8 | 22.9 | 9.7 |
| 1 −2 3 | 2.5048 | 35.82 | 2 | 142.0 | 4.1 | 28.3 | 14.8 |
| 1 1 6 | 2.4720 | 36.31 | 2 | 227.3 | 10.2 | 47.7 | 40.9 |
| −1 2 3 | 2.4306 | 36.95 | 2 | 154.6 | 4.5 | 23.0 | 9.2 |
| 1 −2 4 | 2.4236 | 37.06 | 2 | 101.1 | 1.9 | 20.7 | 7.4 |
| 0 2 −7 | 2.3352 | 38.52 | 2 | 168.4 | 4.9 | 33.9 | 18.6 |
| −1 2 4 | 2.3349 | 38.53 | 2 | 193.3 | 6.5 | 30.5 | 15.1 |
| 1 −1 8 | 2.3313 | 38.59 | 2 | 150.9 | 3.9 | 23.4 | 8.9 |
| 1 2 −2 | 2.3177 | 38.82 | 2 | 103.7 | 1.8 | 21.1 | 7.1 |
| 1 2 −3 | 2.2755 | 39.57 | 2 | 127.8 | 2.7 | 27.0 | 11.2 |
| −1 1 8 | 2.2593 | 39.87 | 2 | 156.2 | 3.9 | 24.4 | 9.0 |
| 1 1 −8 | 2.2429 | 40.17 | 2 | 224.9 | 8.0 | 55.0 | 45.4 |
| −1 2 5 | 2.2296 | 40.42 | 2 | 118.0 | 2.2 | 27.0 | 10.8 |
| 1 2 3 | 2.2090 | 40.82 | 2 | 141.5 | 3.1 | 30.8 | 13.8 |
| 0 2 −8 | 2.1906 | 41.17 | 2 | 63.8 | 0.6 | 25.2 | 9.1 |
| 0 2 7 | 2.1889 | 41.21 | 2 | 260.0 | 10.1 | 64.3 | 59.3 |
| 0 1 10 | 2.1572 | 41.84 | 2 | 231.7 | 7.8 | 44.0 | 27.0 |
| 1 1 8 | 2.1526 | 41.94 | 2 | 204.0 | 6.0 | 43.5 | 26.3 |
| 1 2 4 | 2.1348 | 42.30 | 2 | 252.0 | 8.9 | 52.2 | 37.3 |
| 1 −2 7 | 2.1116 | 42.79 | 2 | 121.5 | 2.0 | 25.2 | 8.5 |
| 2 0 0 | 2.0920 | 43.21 | 2 | 342.5 | 15.8 | 77.8 | 79.7 |
| 1 0 −10 | 2.0662 | 43.78 | 2 | 133.8 | 2.3 | 30.5 | 12.0 |
| 1 2 −6 | 2.0608 | 43.90 | 2 | 114.7 | 1.7 | 25.6 | 8.4 |
| 2 0 2 | 2.0572 | 43.98 | 2 | 224.0 | 6.5 | 50.9 | 33.1 |
| 0 2 −9 | 2.0543 | 44.05 | 2 | 273.4 | 9.6 | 62.1 | 49.2 |
| 1 0 10 | 2.0522 | 44.09 | 2 | 174.3 | 3.9 | 35.2 | 15.8 |
| 1 2 5 | 2.0521 | 44.09 | 2 | 161.5 | 3.3 | 24.1 | 7.4 |
| 2 −1 0 | 2.0487 | 44.17 | 2 | 126.1 | 2.0 | 29.4 | 10.9 |
| −2 1 1 | 2.0386 | 44.40 | 2 | 130.2 | 2.1 | 28.2 | 10.0 |
| 2 0 3 | 2.0181 | 44.88 | 2 | 58.5 | 0.4 | 36.0 | 16.0 |
| 1 1 9 | 2.0110 | 45.04 | 2 | 58.4 | 0.4 | 37.5 | 17.2 |
| 1 −2 8 | 2.0022 | 45.25 | 2 | 124.6 | 1.9 | 33.6 | 13.8 |
| 0 1 11 | 1.9868 | 45.62 | 2 | 165.0 | 3.2 | 38.3 | 17.5 |
| 1 2 −7 | 1.9736 | 45.95 | 2 | 134.7 | 2.1 | 35.8 | 15.2 |
| 0 2 9 | 1.9262 | 47.14 | 2 | 153.3 | 2.6 | 30.1 | 10.3 |
| 1 −3 1 | 1.9091 | 47.59 | 2 | 269.7 | 7.9 | 61.6 | 42.3 |
| 2 0 5 | 1.9077 | 47.63 | 2 | 128.5 | 1.8 | 29.9 | 10.0 |
| 1 −3 2 | 1.8994 | 47.85 | 2 | 77.8 | 0.6 | 30.7 | 10.4 |
| 1 −2 9 | 1.8960 | 47.94 | 2 | 118.3 | 1.5 | 27.3 | 8.2 |
| 2 −1 5 | 1.8897 | 48.11 | 2 | 142.3 | 2.1 | 32.3 | 11.4 |
| 1 −1 11 | 1.8777 | 48.44 | 2 | 93.7 | 0.9 | 42.2 | 19.3 |
| 2 1 −3 | 1.8719 | 48.60 | 2 | 135.8 | 1.9 | 30.9 | 10.3 |
| 0 3 −6 | 1.8502 | 49.21 | 2 | 128.0 | 1.6 | 28.8 | 8.7 |
| 1 −3 4 | 1.8457 | 49.33 | 2 | 50.7 | 0.3 | 33.5 | 11.7 |
| 2 0 6 | 1.8419 | 49.44 | 2 | 72.6 | 0.5 | 28.3 | 8.4 |
| 1 1 −11 | 1.8335 | 49.69 | 2 | 166.4 | 2.7 | 51.2 | 27.2 |
| −1 3 3 | 1.8291 | 49.81 | 2 | 145.4 | 2.1 | 34.4 | 12.2 |
| 2 −2 1 | 1.8180 | 50.14 | 2 | 209.7 | 4.2 | 37.6 | 14.4 |
| 0 2 10 | 1.8099 | 50.38 | 2 | 87.6 | 0.7 | 31.0 | 9.7 |
| 1 −3 5 | 1.8046 | 50.54 | 2 | 166.8 | 2.6 | 45.7 | 21.0 |
| 1 0 −12 | 1.7887 | 51.02 | 2 | 65.9 | 0.4 | 36.1 | 12.9 |
| 2 −2 3 | 1.7849 | 51.13 | 2 | 188.0 | 3.2 | 41.8 | 17.3 |
| −1 3 4 | 1.7847 | 51.14 | 2 | 153.9 | 2.2 | 41.5 | 17.0 |
| 0 1 −13 | 1.7750 | 51.44 | 2 | 150.8 | 2.1 | 35.5 | 12.3 |
| 2 −1 7 | 1.7630 | 51.82 | 2 | 53.0 | 0.3 | 32.1 | 10.0 |
| 1 3 −1 | 1.7511 | 52.19 | 2 | 256.7 | 5.8 | 69.4 | 46.0 |
| 1 3 0 | 1.7482 | 52.29 | 2 | 41.4 | 0.1 | 27.7 | 7.3 |
| 1 3 −2 | 1.7444 | 52.41 | 2 | 86.4 | 0.6 | 40.6 | 15.6 |
| 1 3 1 | 1.7359 | 52.69 | 2 | 173.1 | 2.6 | 35.5 | 11.8 |
| 0 3 −8 | 1.7233 | 53.10 | 2 | 63.2 | 0.3 | 29.4 | 8.0 |
| −2 2 4 | 1.7231 | 53.11 | 2 | 36.6 | 0.1 | 30.6 | 8.7 |
| 1 1 −12 | 1.7213 | 53.17 | 2 | 61.5 | 0.3 | 31.2 | 9.0 |
| 2 −2 5 | 1.7162 | 53.34 | 2 | 66.9 | 0.4 | 32.3 | 9.6 |
| −1 1 12 | 1.7103 | 53.54 | 2 | 114.9 | 1.1 | 27.7 | 7.0 |
| 0 2 11 | 1.7035 | 53.77 | 2 | 141.3 | 1.6 | 53.0 | 25.6 |
| 1 −2 11 | 1.6991 | 53.92 | 2 | 162.0 | 2.1 | 31.7 | 9.1 |
| 0 0 14 | 1.6896 | 54.25 | 2 | 148.2 | 1.8 | 31.3 | 8.8 |
| −2 2 5 | 1.6798 | 54.59 | 2 | 176.0 | 2.5 | 38.8 | 13.4 |
| 1 3 −5 | 1.6724 | 54.85 | 2 | 64.3 | 0.3 | 30.5 | 8.2 |
| 0 1 −14 | 1.6558 | 55.45 | 2 | 136.9 | 1.4 | 37.1 | 11.9 |
| 1 3 4 | 1.6500 | 55.66 | 2 | 157.9 | 1.9 | 45.6 | 17.9 |
| 1 −1 13 | 1.6486 | 55.71 | 2 | 194.3 | 2.9 | 49.3 | 20.9 |
| 2 0 −9 | 1.6431 | 55.91 | 2 | 121.4 | 1.1 | 35.4 | 10.7 |
| 2 2 −1 | 1.6410 | 55.99 | 2 | 144.0 | 1.5 | 33.1 | 9.3 |
| 2 2 0 | 1.6403 | 56.02 | 2 | 148.5 | 1.6 | 31.2 | 8.3 |
| 2 2 −2 | 1.6339 | 56.26 | 2 | 241.3 | 4.3 | 65.9 | 36.9 |
| 1 2 −11 | 1.6275 | 56.50 | 2 | 151.4 | 1.7 | 29.0 | 7.1 |
| −1 3 7 | 1.6210 | 56.75 | 2 | 138.0 | 1.4 | 31.4 | 8.3 |
| 1 1 −13 | 1.6198 | 56.79 | 2 | 171.2 | 2.1 | 45.0 | 16.9 |
| 2 2 −3 | 1.6193 | 56.81 | 2 | 95.4 | 0.7 | 41.3 | 14.2 |
| 2 2 −4 | 1.5977 | 57.65 | 2 | 128.2 | 1.1 | 42.6 | 14.8 |
| 1 3 −7 | 1.5918 | 57.88 | 2 | 133.3 | 1.2 | 30.5 | 7.5 |
| −2 2 7 | 1.5806 | 58.33 | 2 | 164.3 | 1.8 | 41.1 | 13.5 |
| 2 0 −10 | 1.5733 | 58.63 | 2 | 69.2 | 0.3 | 30.5 | 7.4 |
| 2 0 10 | 1.5609 | 59.14 | 2 | 158.7 | 1.7 | 35.6 | 9.9 |
| 0 3 9 | 1.5556 | 59.36 | 2 | 230.1 | 3.5 | 63.4 | 31.3 |
| −2 1 10 | 1.5379 | 60.12 | 2 | 187.0 | 2.2 | 50.0 | 19.1 |
| 2 −2 9 | 1.5186 | 60.96 | 2 | 210.6 | 2.7 | 60.1 | 27.1 |
| 0 4 2 | 1.4936 | 62.09 | 2 | 225.0 | 3.0 | 70.2 | 35.9 |
| 0 0 16 | 1.4784 | 62.80 | 2 | 164.2 | 1.6 | 44.8 | 14.4 |
| 0 4 −5 | 1.4737 | 63.03 | 2 | 149.1 | 1.3 | 42.9 | 13.1 |
| −2 1 11 | 1.4729 | 63.06 | 2 | 153.2 | 1.3 | 36.4 | 9.4 |
| 1 −1 15 | 1.4641 | 63.49 | 2 | 145.4 | 1.2 | 43.7 | 13.5 |
| 0 1 −16 | 1.4584 | 63.77 | 2 | 101.5 | 0.6 | 33.0 | 7.6 |
| 0 4 5 | 1.4190 | 65.76 | 2 | 155.3 | 1.3 | 46.1 | 14.2 |
| 2 −2 11 | 1.4112 | 66.17 | 2 | 177.4 | 1.6 | 42.0 | 11.7 |
| 1 2 13 | 1.3995 | 66.79 | 2 | 137.7 | 1.0 | 40.3 | 10.6 |
| 2 1 −12 | 1.3926 | 67.16 | 2 | 126.1 | 0.8 | 34.2 | 7.6 |
| 0 0 17 | 1.3914 | 67.23 | 2 | 85.6 | 0.4 | 42.6 | 11.8 |
| 2 2 9 | 1.3664 | 68.63 | 2 | 135.9 | 0.9 | 39.7 | 10.0 |
| −3 1 4 | 1.3540 | 69.35 | 2 | 137.5 | 0.9 | 38.1 | 9.1 |
| −2 3 8 | 1.3435 | 69.97 | 2 | 131.2 | 0.8 | 36.5 | 8.2 |

### Limits

As a test, six supercells were drawn from the harmonic phonons' own distribution of displacements, with zero-point motion. This is the rms force that the harmonic constants miss in them, as a share of the whole, at the first of 100, 300 and 600 K where it passes 40%. The test's supercell is smaller than the phonons', and has harmonic constants of its own. A large share need not shift an element's mean frequency much.

| T (K) | All atoms of S11 | B | Cu | Br | Pb |
| --- | --- | --- | --- | --- | --- |
| 300 | 44% | 33% | 28% | 50% | 38% |

Texture, absorption, anomalous scattering and diffuse scattering are left out. No thermal expansion could be calculated for S11, so its cell is the static one, and a warm sample's lines would shift. The neutron pattern is the nuclei's alone, with no magnetic lines. Neutrons are strongly absorbed by natural B, and that absorption is left out. In S11 44% of the rms force at 300 K isn't harmonic, so its values at that temperature and above are rough. No separate long-range electric term is added to the phonons, so the splitting of longitudinal from transverse optical modes is missing at Γ and rough near it.



Further known sources of error: the form of the fit or interpolation.

## Local structure and the atoms' vibrations of polymorph S11

The phonons here are calculated in the learned interatomic potential that was used for the structure search.

Total scattering and X-ray absorption fine structure see distances between atoms, blurred by vibration. Neighbours tend to move together, so the blur is less than their separate motions would give. For two atoms joined by the unit vector d, the mean square relative displacement is σ² = d·U₁·d + d·U₂·d − 2⟨(d·u₁)(d·u₂)⟩, where U is an atom's own mean square displacement and the last term is summed over all the phonons with their phases.

### Polymorph S11

The phonons are the learned potential's, from a supercell of 1340 atoms and a mesh of 20×14×4 wave vectors. Distances are those of its static structure, with no thermal expansion.

#### Near contacts

Each row is a set of contacts that symmetry makes equal, in the first shell of its two elements. Two elements are listed if their shortest distance is within 1.25 times the larger of their nearest-neighbour distances. A shell ends at the widest gap in their distances that begins within 1.35 times the shortest. σ² is in Å². The last column is the share of the two atoms' separate motion at 300 K that their moving together removes.

| Pair | Length (Å) | In the primitive cell | σ² at 20 K | σ² at 100 K | σ² at 200 K | σ² at 300 K | σ² at 450 K | σ² at 600 K | Correlation |
| --- | --- | --- | --- | --- | --- | --- | --- | --- | --- |
| B–Br | 1.888 | 2 | 0.0023 | 0.0023 | 0.0024 | 0.0026 | 0.0030 | 0.0035 | 97% |
| B–Br | 1.898 | 2 | 0.0024 | 0.0024 | 0.0025 | 0.0026 | 0.0031 | 0.0036 | 97% |
| B–Br | 1.898 | 2 | 0.0024 | 0.0024 | 0.0025 | 0.0027 | 0.0031 | 0.0037 | 97% |
| Cu–Br | 2.401 | 2 | 0.0022 | 0.0026 | 0.0038 | 0.0052 | 0.0075 | 0.0098 | 87% |
| Cu–Br | 2.403 | 2 | 0.0022 | 0.0026 | 0.0038 | 0.0052 | 0.0075 | 0.0099 | 87% |
| Cu–Br | 2.421 | 2 | 0.0023 | 0.0028 | 0.0041 | 0.0057 | 0.0083 | 0.0109 | 87% |
| Cu–Br | 2.428 | 2 | 0.0024 | 0.0029 | 0.0043 | 0.0060 | 0.0087 | 0.0114 | 87% |
| Cu–Br | 3.150 | 2 | 0.0085 | 0.0220 | 0.0424 | 0.0632 | 0.0944 | 0.1257 | 23% |
| Cu–Br | 3.211 | 2 | 0.0087 | 0.0228 | 0.0438 | 0.0653 | 0.0976 | 0.1300 | 24% |
| Pb–Br | 2.821 | 2 | 0.0023 | 0.0034 | 0.0059 | 0.0086 | 0.0127 | 0.0168 | 89% |
| Pb–Br | 2.850 | 2 | 0.0024 | 0.0038 | 0.0067 | 0.0097 | 0.0144 | 0.0191 | 88% |
| Pb–Br | 2.906 | 2 | 0.0028 | 0.0046 | 0.0082 | 0.0121 | 0.0179 | 0.0238 | 80% |
| Pb–Br | 3.197 | 2 | 0.0039 | 0.0082 | 0.0153 | 0.0227 | 0.0338 | 0.0450 | 72% |
| Pb–Br | 3.230 | 2 | 0.0040 | 0.0088 | 0.0165 | 0.0245 | 0.0365 | 0.0486 | 73% |
| Pb–Br | 3.372 | 2 | 0.0044 | 0.0109 | 0.0208 | 0.0309 | 0.0461 | 0.0614 | 49% |

Where a shell is narrow, a measurement sees its thermal σ² and the static variance of its lengths added together. By kind, and split at any gap of over 0.2 Å, these are:

| Pair | Contacts in the primitive cell | Mean length (Å) | Static variance (Å²) | Thermal σ² at 20 K (Å²) | At 300 K | Range of lengths (Å) | Range of σ² at 300 K |
| --- | --- | --- | --- | --- | --- | --- | --- |
| B–Br | 6 | 1.895 | 0.0000 | 0.0023 | 0.0026 | 1.888 to 1.898 | 0.0026 to 0.0027 |
| Cu–Br from 2.40 Å | 8 | 2.413 | 0.0001 | 0.0023 | 0.0055 | 2.401 to 2.428 | 0.0052 to 0.0060 |
| Cu–Br from 3.15 Å | 4 | 3.180 | 0.0009 | 0.0086 | 0.0642 | 3.150 to 3.211 | 0.0632 to 0.0653 |
| Pb–Br from 2.82 Å | 6 | 2.859 | 0.0012 | 0.0025 | 0.0101 | 2.821 to 2.906 | 0.0086 to 0.0121 |
| Pb–Br from 3.20 Å | 6 | 3.266 | 0.0058 | 0.0041 | 0.0260 | 3.197 to 3.372 | 0.0227 to 0.0309 |

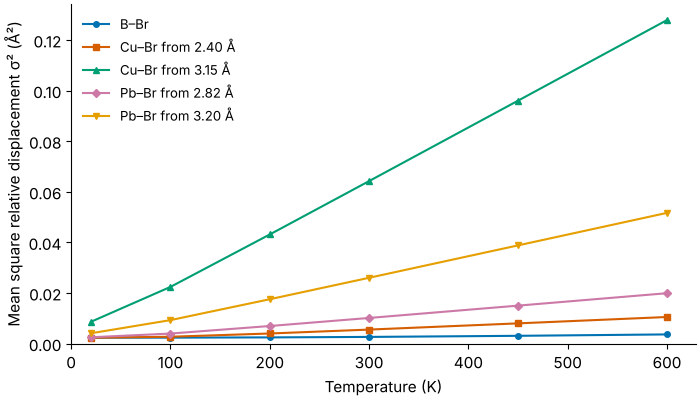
The mean σ² of each kind of near contact in S11. A stiff bond has a small value that rises slowly.

#### Pair distribution

Every pair within 13.5 Å adds a Gaussian of variance σ² at its distance. With ρᵢⱼ(r) the pairs of two elements per Å and per atom, each counted from both of its atoms, ρ the atoms per Å³ and w an element's weight, G(r) = Σ wᵢ·wⱼ·ρᵢⱼ(r)/(⟨w⟩²·r) − 4πr·ρ. Here ρ = 1/30.093. For X-rays w is taken as the atomic number, and for neutrons it is the natural element's scattering length in pymatgen's table. At 300 K, in 1/Å²:

| r (Å) | X-rays | neutrons |
| --- | --- | --- |
| 1.20 | −0.50 | −0.50 |
| 1.30 | −0.54 | −0.54 |
| 1.40 | −0.58 | −0.58 |
| 1.50 | −0.63 | −0.63 |
| 1.60 | −0.67 | −0.67 |
| 1.70 | −0.71 | −0.71 |
| 1.80 | −0.69 | −0.40 |
| 1.90 | −0.47 | 0.99 |
| 2.00 | −0.80 | −0.62 |
| 2.10 | −0.88 | −0.88 |
| 2.20 | −0.89 | −0.88 |
| 2.30 | −0.50 | −0.32 |
| 2.40 | 0.36 | 0.87 |
| 2.50 | −0.36 | −0.11 |
| 2.60 | −0.93 | −0.93 |
| 2.70 | −0.48 | −0.72 |
| 2.80 | 0.49 | −0.14 |
| 2.90 | 0.54 | −0.10 |
| 3.00 | −0.13 | −0.48 |
| 3.10 | −0.26 | −0.52 |
| 3.20 | 0.44 | 0.13 |
| 3.30 | 1.09 | 0.83 |
| 3.40 | 0.55 | 0.47 |
| 3.50 | 0.27 | 0.34 |
| 3.60 | 0.16 | 0.25 |
| 3.70 | 0.25 | 0.34 |
| 3.80 | 0.51 | 0.62 |
| 3.90 | 0.73 | 0.82 |
| 4.00 | 0.85 | 0.86 |
| 4.10 | 0.84 | 0.75 |
| 4.20 | 0.63 | 0.54 |
| 4.30 | 0.29 | 0.26 |
| 4.40 | 0.02 | 0.02 |
| 4.50 | −0.05 | −0.14 |
| 4.60 | 0.02 | −0.21 |
| 4.70 | 0.12 | −0.17 |
| 4.80 | 0.13 | −0.10 |
| 4.90 | −0.14 | −0.25 |
| 5.00 | −0.45 | −0.47 |
| 5.10 | −0.61 | −0.59 |
| 5.20 | −0.68 | −0.63 |
| 5.30 | −0.66 | −0.55 |
| 5.40 | −0.54 | −0.33 |
| 5.50 | −0.51 | −0.23 |
| 5.60 | −0.68 | −0.45 |
| 5.70 | −0.80 | −0.65 |
| 5.80 | −0.65 | −0.59 |
| 5.90 | −0.29 | −0.31 |
| 6.00 | 0.09 | −0.01 |
| 6.10 | 0.25 | 0.11 |
| 6.20 | 0.19 | 0.05 |
| 6.30 | 0.13 | −0.01 |
| 6.40 | 0.26 | 0.07 |
| 6.50 | 0.57 | 0.31 |
| 6.60 | 0.91 | 0.60 |
| 6.70 | 1.18 | 0.83 |
| 6.80 | 1.32 | 1.01 |
| 6.90 | 1.33 | 1.11 |
| 7.00 | 1.13 | 1.00 |
| 7.10 | 0.74 | 0.69 |
| 7.20 | 0.31 | 0.35 |
| 7.30 | −0.04 | 0.08 |
| 7.40 | −0.28 | −0.12 |
| 7.50 | −0.41 | −0.24 |
| 7.60 | −0.44 | −0.24 |
| 7.70 | −0.43 | −0.20 |
| 7.80 | −0.47 | −0.21 |
| 7.90 | −0.56 | −0.27 |
| 8.00 | −0.61 | −0.30 |

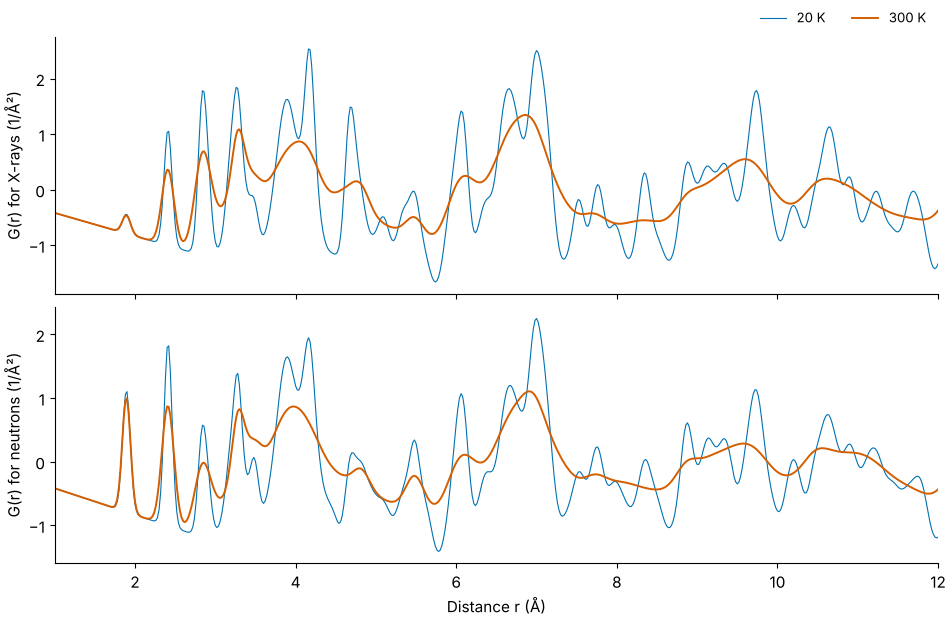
The reduced pair distribution function of S11 at 20 and 300 K, weighted for X-rays and for neutrons. The peaks' widths come from harmonic vibration alone, with no instrument's blur.

#### Kinetic energies and isotopes

An atom's kinetic energy K is half of its share of every mode's energy, and its mean force constant is its mass times its mean square angular frequency. K exceeds the classical 3kT/2 by an amount that, when hot, goes as the force constant over the mass, so among one element's sites the stiffest draws the heavy isotopes most. Modes too soft to count elsewhere are given their classical energy here. For a nominal isotope one unit heavier than the element's mean mass m, whether or not it has one, ln β = (K/kT − 3/2)/(m + 1), to first order in the mass. For the first site below at 300 K that is (67.068/25.852 − 1.5)/(10.81 + 1) = 92.66×10⁻³. Between two phases at equilibrium the difference of their 1000 ln β is the vibrational part of the fractionation, per thousand. In the heaviest elements the nucleus's size matters more.

| Element | Atoms | Nearest neighbour (Å) | K at 20 K (meV) | K at 300 K | K at 600 K | Force constant (N/m) | 1000 ln β at 300 K | At 600 K |
| --- | --- | --- | --- | --- | --- | --- | --- | --- |
| B | 2 | 1.888 | 58.766 | 67.068 | 93.780 | 294 | 92.66 | 26.57 |
| Cu | 2 | 2.401 | 14.215 | 41.015 | 78.692 | 115 | 1.34 | 0.34 |
| Br | 2 | 1.898 | 10.170 | 40.549 | 78.500 | 123 | 0.85 | 0.23 |
| Br | 2 | 1.888 | 9.790 | 40.546 | 78.504 | 124 | 0.85 | 0.23 |
| Br | 2 | 1.898 | 10.147 | 40.545 | 78.498 | 123 | 0.84 | 0.23 |
| Br | 2 | 2.821 | 9.043 | 39.614 | 77.976 | 53 | 0.40 | 0.10 |
| Br | 2 | 2.403 | 10.631 | 40.006 | 78.176 | 79 | 0.59 | 0.15 |
| Br | 2 | 2.906 | 8.100 | 39.394 | 77.865 | 39 | 0.29 | 0.07 |
| Br | 2 | 2.401 | 10.906 | 40.058 | 78.203 | 82 | 0.61 | 0.15 |
| Pb | 2 | 2.821 | 6.176 | 39.191 | 77.763 | 68 | 0.08 | 0.02 |

### Limits

As a test, six supercells were drawn from the harmonic phonons' own distribution of displacements, with zero-point motion. This is the rms force that the harmonic constants miss in them, as a share of the whole, at the first of 100, 300 and 600 K where it passes 40%. The test's supercell is smaller than the phonons', and has harmonic constants of its own. A large share need not shift an element's mean frequency much.

| T (K) | All atoms of S11 | B | Cu | Br | Pb |
| --- | --- | --- | --- | --- | --- |
| 300 | 44% | 33% | 28% | 50% | 38% |

The motion is harmonic, so the peaks are symmetric. These values have no error bar of their own. The potential has no spins, so magnetic order, its heat capacity and its coupling to the lattice are left out. In S11 44% of the rms force at 300 K isn't harmonic, so its values at that temperature and above are rough. No separate long-range electric term is added to the phonons, so the splitting of longitudinal from transverse optical modes is missing at Γ and rough near it. Neutrons are strongly absorbed by natural B, and that absorption is left out.

## Optical properties of CuBPbBr7 in polymorph S11

It is one ordered structure, in space group P1.

#### Set-up

The cell has 20 atoms, and these vectors in Å, which fix the axes x, y and z and all fractional coordinates: a₁ = (4.2096, -0.0153, -0.0185); a₂ = (0.6952, 6.0830, 0.0011); a₃ = (0.0911, 1.5234, 23.6550). The ground state is that of r²SCAN+rVV10 in VASP, at 600 eV on a 6×4×1 mesh, with 174 valence electrons. A Hubbard U − J of 3.1 eV on the d shell of Cu is added, as calculated in VASP for this composition, chosen within the range tried to match HSE06's moment, and the structure is kept as it was relaxed, without a U and with the relaxation's own spins. The spins are in the lowest collinear order that was found for a cell of 20 atoms, with all parallel.

```
       N       E                     dE             d eps       ncg     rms          rms(c)
DAV:   1     0.283484093021E+04    0.28348E+04   -0.82023E+04  7282   0.206E+03
DAV:   2     0.309966099831E+03   -0.25249E+04   -0.23794E+04  8196   0.781E+02
DAV:   3    -0.279741376755E+03   -0.58971E+03   -0.55710E+03 10860   0.484E+02
DAV:   4    -0.370477756935E+03   -0.90736E+02   -0.87464E+02 11872   0.214E+02
DAV:   5    -0.378201733490E+03   -0.77240E+01   -0.75591E+01 11848   0.900E+01
DAV:   6    -0.378954102230E+03   -0.75237E+00   -0.73982E+00 11632   0.249E+01    0.133E+01
DAV:   7    -0.340008794496E+03    0.38945E+02   -0.28657E+01  9584   0.125E+02    0.744E+00
DAV:   8    -0.339810388753E+03    0.19841E+00   -0.27477E+00 11680   0.175E+01    0.551E+00
DAV:   9    -0.339621652579E+03    0.18874E+00   -0.13254E+00 10512   0.147E+01    0.282E+00
DAV:  10    -0.339722747172E+03   -0.10109E+00   -0.68291E-01 11432   0.185E+01    0.119E+00
DAV:  11    -0.339742049207E+03   -0.19302E-01   -0.11625E-01 11184   0.311E+00    0.990E-01
DAV:  12    -0.339735501945E+03    0.65473E-02   -0.71919E-02 10296   0.883E+00    0.387E-01
DAV:  13    -0.339738535434E+03   -0.30335E-02   -0.23519E-02 10888   0.301E+00    0.215E-01
DAV:  14    -0.339738400266E+03    0.13517E-03   -0.67005E-03 10664   0.217E+00    0.962E-02
DAV:  15    -0.339738321369E+03    0.78897E-04   -0.10802E-03 10984   0.315E-01    0.446E-02
DAV:  16    -0.339738251755E+03    0.69614E-04   -0.33160E-04 10816   0.159E-01    0.228E-02
DAV:  17    -0.339738233654E+03    0.18102E-04   -0.73887E-05  9232   0.113E-01    0.133E-02
DAV:  18    -0.339738202882E+03    0.30772E-04   -0.27640E-05  6016   0.174E-01    0.742E-03
DAV:  19    -0.339738207103E+03   -0.42208E-05   -0.95806E-05  8088   0.103E-01    0.658E-03
DAV:  20    -0.339738203652E+03    0.34508E-05   -0.30754E-05  6696   0.546E-02
   1 F= -.33973820E+03 E0= -.33973820E+03  d E =-.159801E-26  mag=     2.0000
```

Its density was then held while many empty bands were found on other meshes. ε₂ is the sum of the squared dipoles of all the vertical transitions at each energy, broadened by Gaussians of 0.1 eV, since tetrahedra need too much memory in so large a cell. This treats electrons and holes as independent, so it has no excitons, no local fields and no transitions that need a phonon. These are the optical run's main settings.

```
ENCUT = 600
NBANDS = 266
ISMEAR = 0
SIGMA = 0.1
ISPIN = 2
LDAU = True
LDAUL = -1 2 -1 -1
LDAUU = 0.0 3.1 0.0 0.0
METAGGA = R2SCAN
LUSE_VDW = True
BPARAM = 11.95
CPARAM = 0.0093
ICHARG = 11
LOPTICS = True
OMEGAMAX = 120
NEDOS = 12001
CSHIFT = 1e-06
```

#### Convergence

Both meshes are moved off Γ by half a step, along each axis that has more than one point. A point that lies right on a light band's edge gives that edge too much weight. Here the edge isn't at Γ, so the mesh whose least direct gap is nearer the true one may overshoot, and the other fall short.

On the 5×4×1 mesh VASP's real part begins with the static tensor:

```
  frequency dependent      REAL DIELECTRIC FUNCTION (independent particle, no local field effects) density-density
     E(ev)        X           Y           Z
    0.000000    4.129829    4.588008    4.383376
```

On the 7×5×2 mesh VASP's real part begins with the static tensor:

```
  frequency dependent      REAL DIELECTRIC FUNCTION (independent particle, no local field effects) density-density
     E(ev)        X           Y           Z
    0.000000    4.136729    4.577322    4.382810
```

| Mesh | Distinct points | Bands | Complete to (eV) | Least direct gap (eV) | ε₁(0) along x | Along y | Along z | Mean |
| --- | --- | --- | --- | --- | --- | --- | --- | --- |
| 5×4×1 | 10 | 272 | 25.49 | 1.298 | 4.129 | 4.587 | 4.383 | 4.366 |
| 7×5×2 | 35 | 272 | 25.41 | 1.253 | 4.136 | 4.577 | 4.382 | 4.365 |

A run is complete up to its top band's lowest level, measured from the valence top. VASP rounds the number of bands up to suit its processors, so two meshes can have unlike numbers. The finer mesh is the one used from here on. As a check, the static limit was also summed directly from the dipoles at the mesh's points, as ε = 1 + (8π e²/V) Σ w r²/ΔE, where r² is the squared dipole as a mean over x, y and z, with e² = 14.400 eV Å, V = 605.96 Å³ and w each point's weight with its spins. That gives 4.365, against 4.366 from VASP. Up to 23 eV, where both runs are complete, this sum is 4.328 on the coarser mesh and 4.326 on the finer. The table shows how this sum and the oscillator strengths build up with the transitions' energy.

| Up to (eV) | ε₁(0) so far | Electrons' worth of strength |
| --- | --- | --- |
| 2 | 1.022 | 0.03 |
| 3 | 1.262 | 0.72 |
| 4 | 1.421 | 1.60 |
| 5 | 1.847 | 5.54 |
| 6 | 2.412 | 12.87 |
| 7 | 2.706 | 18.27 |
| 8 | 2.934 | 23.92 |
| 9 | 3.153 | 30.87 |
| 10 | 3.418 | 41.47 |
| 12 | 3.873 | 65.25 |
| 14 | 4.082 | 80.44 |
| 16 | 4.187 | 90.71 |
| 18 | 4.246 | 98.12 |
| 20 | 4.285 | 104.38 |
| 22 | 4.318 | 110.62 |
| 24 | 4.333 | 114.10 |
| 26 | 4.343 | 116.92 |
| 28 | 4.349 | 118.81 |
| 30 | 4.352 | 119.85 |
| all | 4.365 | 128.45 |

A complete set of bands would give about the cell's 174 electrons, so 46 are missing, all in transitions above 25.41 eV. One electron's strength at the energy ΔE adds (4π e² ħ²/mV)/ΔE² = 2.28 eV²/ΔE² to the static permittivity. So the permittivity here is too low, by at most 46 × 2.28/25.41² = 0.16, and by less as far as those transitions lie higher.

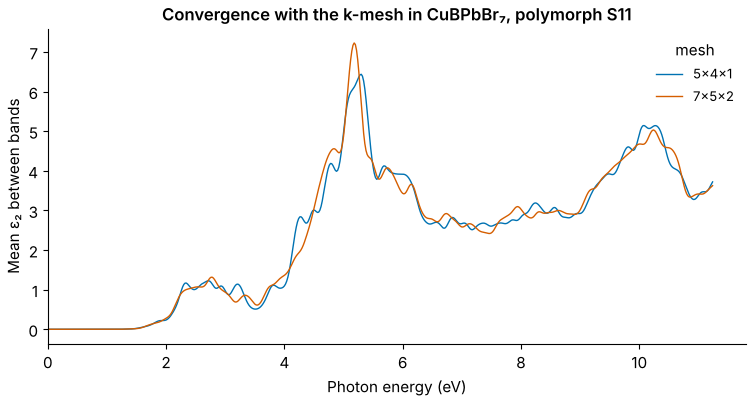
The mean ε₂ of transitions between bands on each k-mesh, as calculated, with no shift and no further smoothing.

#### The gap

The band edges were sought on the finer mesh and in a further run at the held density, at Γ and at the points where the band edges lay without a U. These are VASP's levels in eV round the gap, where the edges and the least direct gap lie.

```
 spin component 1
 k-point     2 :       0.0000    0.0000    0.0000
  band No.  band energies     occupation
     87      -0.2850      1.00000
     88      -0.1483      1.00000
     89       3.3095      0.00000
     90       3.4690      0.00000
 spin component 2
 k-point     3 :       0.0000   -0.5000    0.0000
  band No.  band energies     occupation
     85      -0.4600      1.00000
     86      -0.3685      1.00000
     87       0.8999      0.00000
     88       0.9207      0.00000
 spin component 2
 k-point     1 :       0.0714    0.5000    0.2500
  band No.  band energies     occupation
     85      -0.4565      1.00000
     86      -0.3430      1.00000
     87       0.9096      0.00000
     88       0.9525      0.00000
```

So r²SCAN+rVV10+U has the valence top at Γ, spin 1 and the conduction bottom at (0, -0.5, 0), spin 2, and its gap is 0.8999 − (-0.1483) = 1.048 eV. The least direct gap is 1.253 eV, at (0.071, 0.5, 0.25), spin 2.

A semilocal functional tends to make gaps too narrow, so the levels were calculated again in the hybrid HSE06, with no U. A gap needs fewer k-points than a spectrum does. It was run at 500 eV on a 3×2×1 mesh, with the points where the band edges lay without a U added at no weight where the mesh lacks them. r²SCAN+U was run first with the same settings and no rVV10, to give the starting orbitals and a gap to compare with.

```
 spin component 1
 k-point     1 :       0.0000    0.0000    0.0000
  band No.  band energies     occupation
     87      -0.2770      1.00000
     88      -0.1383      1.00000
     89       3.3444      0.00000
     90       3.4916      0.00000
 k-point     2 :       0.3333    0.0000    0.0000
  band No.  band energies     occupation
     87      -0.6766      1.00000
     88      -0.6499      1.00000
     89       3.7092      0.00000
     90       3.7870      0.00000
 k-point     3 :       0.0000    0.5000    0.0000
  band No.  band energies     occupation
     87      -0.4475      1.00000
     88      -0.3562      1.00000
     89       2.8796      0.00000
     90       3.1054      0.00000
 k-point     4 :       0.3333    0.5000    0.0000
  band No.  band energies     occupation
     87      -0.4133      1.00000
     88      -0.3868      1.00000
     89       2.9727      0.00000
     90       3.3604      0.00000
 spin component 2
 k-point     1 :       0.0000    0.0000    0.0000
  band No.  band energies     occupation
     85      -0.4853      1.00000
     86      -0.2829      1.00000
     87       1.2289      0.00000
     88       1.5027      0.00000
 k-point     2 :       0.3333    0.0000    0.0000
  band No.  band energies     occupation
     85      -0.7766      1.00000
     86      -0.6721      1.00000
     87       1.0059      0.00000
     88       1.0150      0.00000
 k-point     3 :       0.0000    0.5000    0.0000
  band No.  band energies     occupation
     85      -0.4490      1.00000
     86      -0.3560      1.00000
     87       0.9098      0.00000
     88       0.9298      0.00000
 k-point     4 :       0.3333    0.5000    0.0000
  band No.  band energies     occupation
     85      -0.5455      1.00000
     86      -0.3955      1.00000
     87       1.2079      0.00000
     88       1.2946      0.00000
```

Its gap is 0.9098 − (-0.1383) = 1.048 eV, and its least direct gap among these few points 1.266 eV. The hybrid then took these settings and cycles.

```
ENCUT = 500
NBANDS = 96
ISPIN = 2
GGA = PE
LHFCALC = True
HFSCREEN = 0.20787
PRECFOCK = Fast
```

```
       N       E                     dE             d eps       ncg     rms          rms(c)
DAV:   1    -0.756649944416E+02   -0.75665E+02   -0.67942E+00  2428   0.279E+01    0.216E+00
DAV:   2    -0.756137033218E+02    0.51291E-01   -0.25848E-01  2916   0.949E+00    0.154E+00
DAV:   3    -0.755682947873E+02    0.45409E-01   -0.96864E-02  2708   0.526E+00    0.100E+00
DAV:   4    -0.755529107512E+02    0.15384E-01   -0.28421E-02  2288   0.247E+00    0.662E-01
DAV:   5    -0.755471839367E+02    0.57268E-02   -0.13558E-02  2016   0.188E+00    0.426E-01
DAV:   6    -0.755454445336E+02    0.17394E-02   -0.63177E-03  1628   0.874E-01    0.287E-01
DAV:   7    -0.755448227675E+02    0.62177E-03   -0.19774E-03  1228   0.594E-01    0.198E-01
DAV:   8    -0.755446116928E+02    0.21107E-03   -0.12177E-03  1128   0.380E-01    0.138E-01
DAV:   9    -0.755445223245E+02    0.89368E-04   -0.43284E-04   884   0.335E-01
   1 F= -.75544522E+02 E0= -.75544522E+02  d E =-.433773-117  mag=     2.0000
```

These are its levels at every point that was run.

```
 spin component 1
 k-point     1 :       0.0000    0.0000    0.0000
  band No.  band energies     occupation
     87      -0.6886      1.00000
     88      -0.5371      1.00000
     89       3.5223      0.00000
     90       3.7300      0.00000
 k-point     2 :       0.3333    0.0000    0.0000
  band No.  band energies     occupation
     87      -1.1284      1.00000
     88      -1.0254      1.00000
     89       3.9323      0.00000
     90       4.0378      0.00000
 k-point     3 :       0.0000    0.5000    0.0000
  band No.  band energies     occupation
     87      -0.7772      1.00000
     88      -0.6764      1.00000
     89       3.0036      0.00000
     90       3.2633      0.00000
 k-point     4 :       0.3333    0.5000    0.0000
  band No.  band energies     occupation
     87      -0.8204      1.00000
     88      -0.7492      1.00000
     89       3.1162      0.00000
     90       3.5082      0.00000
 spin component 2
 k-point     1 :       0.0000    0.0000    0.0000
  band No.  band energies     occupation
     85      -0.9348      1.00000
     86      -0.6921      1.00000
     87       1.6225      0.00000
     88       1.8641      0.00000
 k-point     2 :       0.3333    0.0000    0.0000
  band No.  band energies     occupation
     85      -1.2248      1.00000
     86      -1.0361      1.00000
     87       1.3207      0.00000
     88       1.3617      0.00000
 k-point     3 :       0.0000    0.5000    0.0000
  band No.  band energies     occupation
     85      -0.7777      1.00000
     86      -0.6763      1.00000
     87       1.2249      0.00000
     88       1.2457      0.00000
 k-point     4 :       0.3333    0.5000    0.0000
  band No.  band energies     occupation
     85      -0.9418      1.00000
     86      -0.7502      1.00000
     87       1.5895      0.00000
     88       1.6386      0.00000
```

The valence top lies at Γ in spin 1 and the conduction bottom at (0, 0.5, 0) in spin 2, so the gap is 1.2249 − (-0.5371) = 1.762 eV. Among these points the least direct gap is 1.901 eV, at (0, 0.5, 0). At the same settings the hybrid thus changes the gap by +0.714 eV. Those settings, with no rVV10, a lower cutoff and fewer points, take the gap from r²SCAN+rVV10+U's 1.048 to 1.048 eV, which no error bar here covers. Against the gap of the spectrum's own bands, HSE06's lies 1.7620 − 1.0482 = 0.7138 eV higher. Moving all their empty levels up by that puts their least direct gap at 1.253 + 0.714 = 1.97 eV.

These are the gaps within each spin, from the levels of those two runs.

| Spin | r²SCAN+U (eV) | HSE06 (eV) | Change |
| --- | --- | --- | --- |
| 1 | 3.018 | 3.541 | +0.523 |
| 2 | 1.193 | 1.901 | +0.708 |

For an error bar both were run again on a 2×2×1 mesh. First r²SCAN+U, then HSE06:

```
 spin component 1
 k-point     1 :       0.0000    0.0000    0.0000
  band No.  band energies     occupation
     87      -0.2713      1.00000
     88      -0.1051      1.00000
     89       3.3414      0.00000
     90       3.5064      0.00000
 spin component 2
 k-point     3 :       0.0000    0.5000    0.0000
  band No.  band energies     occupation
     85      -0.4502      1.00000
     86      -0.3616      1.00000
     87       0.9331      0.00000
     88       0.9532      0.00000
```

```
 spin component 1
 k-point     1 :       0.0000    0.0000    0.0000
  band No.  band energies     occupation
     87      -0.6978      1.00000
     88      -0.5034      1.00000
     89       3.5201      0.00000
     90       3.7491      0.00000
 spin component 2
 k-point     3 :       0.0000    0.5000    0.0000
  band No.  band energies     occupation
     85      -0.7984      1.00000
     86      -0.6995      1.00000
     87       1.2629      0.00000
     88       1.2839      0.00000
```

Here the gaps are 0.9331 − (-0.1051) = 1.038 eV and 1.2629 − (-0.5034) = 1.766 eV, so the hybrid's change is +0.728 eV. HSE06's gaps on the two meshes differ by |1.7620 − 1.7663| = 0.0043 eV.

Heavy atoms' orbitals make up part of the band edges, so r²SCAN+U was also run with spinors and spin–orbit coupling, self-consistently on a 3×2×1 mesh with the points where the band edges lay without a U added, and with the spins along z. Without the coupling it gave edges that are already printed above. These are the edges with it, where each level holds one electron.

```
 k-point     1 :       0.0000    0.0000    0.0000
  band No.  band energies     occupation
    171      -0.4426      1.00000
    172      -0.2576      1.00000
    173      -0.2530      1.00000
    174      -0.1277      1.00000
    175       1.2108      0.00000
    176       1.4858      0.00000
    177       2.9608      0.00000
    178       2.9612      0.00000
 k-point     4 :       0.0000    0.5000    0.0000
  band No.  band energies     occupation
    171      -0.4025      1.00000
    172      -0.4012      1.00000
    173      -0.3055      1.00000
    174      -0.3052      1.00000
    175       0.8933      0.00000
    176       0.9134      0.00000
    177       2.4776      0.00000
    178       2.4776      0.00000
```

The gap goes from 0.9098 − (-0.1383) = 1.048 eV to 0.8933 − (-0.1277) = 1.021 eV, a change of -0.027 eV. Added to HSE06's gap, that gives 1.73 eV. The spectrum below leaves the coupling out.

#### Which transitions are allowed

A transition's oscillator strength along an axis is f = ΔE |r|² / (ħ²/2m), with r the dipole between its two states, read from VASP's file WAVEDER. It is added up over degenerate levels, for one spin. ħ²/2m is 3.810 eV Å². Here and below, physical constants are CODATA's. V1 is the highest filled band and C1 the lowest empty one. Here a transition counts as allowed if f reaches 0.05 along some axis, as forbidden if it stays under 0.001, and as weak in between. These are the lowest at the points of the further run, among those from at most the 11 highest filled bands to at most the 7 lowest empty ones, with r²SCAN+rVV10+U's own energies.

At (0.071, 0.5, 0.25):

| ΔE (eV) | Spin | From | To | r² along x, y, z (Å²) | f along x | f along y | f along z | Kind |
| --- | --- | --- | --- | --- | --- | --- | --- | --- |
| 1.253 | 2 | V1 (Br p 76% and Pb s 22%) | C1 (Cu d 68% and Br p 30%) | 0.0000, 0.0017, 0.0001 | 0.0000 | 0.0006 | 0.0000 | forbidden |
| 1.296 | 2 | V1 (Br p 76% and Pb s 22%) | C2 (Cu d 66% and Br p 32%) | 0.0001, 0.0000, 0.0013 | 0.0000 | 0.0000 | 0.0004 | forbidden |
| 1.366 | 2 | V2 (Br p 76% and Pb s 21%) | C1 (Cu d 68% and Br p 30%) | 0.0001, 0.0011, 0.0001 | 0.0001 | 0.0004 | 0.0000 | forbidden |
| 1.409 | 2 | V2 (Br p 76% and Pb s 21%) | C2 (Cu d 66% and Br p 32%) | 0.0000, 0.0000, 0.0085 | 0.0000 | 0.0000 | 0.0032 | weak |
| 1.675 | 2 | V3 (Br p 95%) | C1 (Cu d 68% and Br p 30%) | 0.0169, 0.0936, 0.0514 | 0.0074 | 0.0411 | 0.0226 | weak |
| 1.716 | 2 | V4 (Br p 96%) | C1 (Cu d 68% and Br p 30%) | 0.0012, 0.0021, 0.0035 | 0.0006 | 0.0009 | 0.0016 | weak |
| 1.718 | 2 | V3 (Br p 95%) | C2 (Cu d 66% and Br p 32%) | 0.0002, 0.0192, 0.0089 | 0.0001 | 0.0087 | 0.0040 | weak |
| 1.759 | 2 | V4 (Br p 96%) | C2 (Cu d 66% and Br p 32%) | 0.0004, 0.0062, 0.0482 | 0.0002 | 0.0029 | 0.0223 | weak |
| 1.833 | 2 | V5 (Br p 93%) | C1 (Cu d 68% and Br p 30%) | 0.0004, 0.0081, 0.0123 | 0.0002 | 0.0039 | 0.0059 | weak |
| 1.852 | 2 | V6 (Br p 92%) | C1 (Cu d 68% and Br p 30%) | 0.0057, 0.0002, 0.0096 | 0.0028 | 0.0001 | 0.0046 | weak |
| 1.876 | 2 | V5 (Br p 93%) | C2 (Cu d 66% and Br p 32%) | 0.0006, 0.0122, 0.0228 | 0.0003 | 0.0060 | 0.0112 | weak |
| 1.895 | 2 | V6 (Br p 92%) | C2 (Cu d 66% and Br p 32%) | 0.0035, 0.0107, 0.0077 | 0.0017 | 0.0053 | 0.0039 | weak |

At Γ:

| ΔE (eV) | Spin | From | To | r² along x, y, z (Å²) | f along x | f along y | f along z | Kind |
| --- | --- | --- | --- | --- | --- | --- | --- | --- |
| 1.514 | 2 | V1 (Br p 91%) | C1 (Cu d 64% and Br p 34%) | 0.0000, 0.0000, 0.0000 | 0.0000 | 0.0000 | 0.0000 | forbidden |
| 1.713 | 2 | V2 (Br p 95%) | C1 (Cu d 64% and Br p 34%) | 0.0040, 0.0021, 0.0312 | 0.0018 | 0.0009 | 0.0140 | weak |
| 1.790 | 2 | V1 (Br p 91%) | C2 (Cu d 55% and Br p 44%) | 0.0008, 0.0011, 0.0002 | 0.0004 | 0.0005 | 0.0001 | forbidden |
| 1.911 | 2 | V3 (Br p 88%) | C1 (Cu d 64% and Br p 34%) | 0.0000, 0.0002, 0.0000 | 0.0000 | 0.0001 | 0.0000 | forbidden |
| 1.989 | 2 | V2 (Br p 95%) | C2 (Cu d 55% and Br p 44%) | 0.0000, 0.0000, 0.0000 | 0.0000 | 0.0000 | 0.0000 | forbidden |
| 1.991 | 2 | V4 (Br p 70% and Cu d 28%) | C1 (Cu d 64% and Br p 34%) | 0.0008, 0.0004, 0.0008 | 0.0004 | 0.0002 | 0.0004 | forbidden |
| 2.092 | 2 | V5 (Br p 93%) | C1 (Cu d 64% and Br p 34%) | 0.0000, 0.0000, 0.0000 | 0.0000 | 0.0000 | 0.0000 | forbidden |
| 2.107 | 2 | V6 (Br p 85%) | C1 (Cu d 64% and Br p 34%) | 0.0000, 0.0000, 0.0000 | 0.0000 | 0.0000 | 0.0000 | forbidden |
| 2.187 | 2 | V3 (Br p 88%) | C2 (Cu d 55% and Br p 44%) | 0.0000, 0.0000, 0.0000 | 0.0000 | 0.0000 | 0.0000 | forbidden |
| 2.200 | 2 | V7 (Br p 96%) | C1 (Cu d 64% and Br p 34%) | 0.0000, 0.0000, 0.0000 | 0.0000 | 0.0000 | 0.0000 | forbidden |
| 2.245 | 2 | V8 (Br p 95%) | C1 (Cu d 64% and Br p 34%) | 0.0330, 0.0007, 0.1251 | 0.0195 | 0.0004 | 0.0738 | allowed |
| 2.267 | 2 | V4 (Br p 70% and Cu d 28%) | C2 (Cu d 55% and Br p 44%) | 0.0000, 0.0001, 0.0000 | 0.0000 | 0.0001 | 0.0000 | forbidden |

At (0, -0.5, 0):

| ΔE (eV) | Spin | From | To | r² along x, y, z (Å²) | f along x | f along y | f along z | Kind |
| --- | --- | --- | --- | --- | --- | --- | --- | --- |
| 1.268 | 2 | V1 (Br p 75% and Pb s 23%) | C1 (Cu d 68% and Br p 29%) | 0.0000, 0.0000, 0.0000 | 0.0000 | 0.0000 | 0.0000 | forbidden |
| 1.289 | 2 | V1 (Br p 75% and Pb s 23%) | C2 (Cu d 66% and Br p 31%) | 0.0000, 0.0001, 0.0103 | 0.0000 | 0.0001 | 0.0035 | weak |
| 1.360 | 2 | V2 (Br p 76% and Pb s 21%) | C1 (Cu d 68% and Br p 29%) | 0.0002, 0.0010, 0.0003 | 0.0001 | 0.0004 | 0.0001 | forbidden |
| 1.381 | 2 | V2 (Br p 76% and Pb s 21%) | C2 (Cu d 66% and Br p 31%) | 0.0000, 0.0000, 0.0000 | 0.0000 | 0.0000 | 0.0000 | forbidden |
| 1.675 | 2 | V3 (Br p 96%) | C1 (Cu d 68% and Br p 29%) | 0.0069, 0.1086, 0.0637 | 0.0031 | 0.0477 | 0.0280 | weak |
| 1.696 | 2 | V3 (Br p 96%) | C2 (Cu d 66% and Br p 31%) | 0.0000, 0.0000, 0.0003 | 0.0000 | 0.0000 | 0.0001 | forbidden |
| 1.722 | 2 | V4 (Br p 98%) | C1 (Cu d 68% and Br p 29%) | 0.0001, 0.0019, 0.0006 | 0.0001 | 0.0009 | 0.0003 | forbidden |
| 1.742 | 2 | V4 (Br p 98%) | C2 (Cu d 66% and Br p 31%) | 0.0028, 0.0056, 0.0484 | 0.0013 | 0.0025 | 0.0221 | weak |
| 1.846 | 2 | V5 (Br p 94%) | C1 (Cu d 68% and Br p 29%) | 0.0015, 0.0064, 0.0011 | 0.0007 | 0.0031 | 0.0005 | weak |
| 1.855 | 2 | V6 (Br p 91%) | C1 (Cu d 68% and Br p 29%) | 0.0000, 0.0000, 0.0001 | 0.0000 | 0.0000 | 0.0000 | forbidden |
| 1.867 | 2 | V5 (Br p 94%) | C2 (Cu d 66% and Br p 31%) | 0.0000, 0.0000, 0.0002 | 0.0000 | 0.0000 | 0.0001 | forbidden |
| 1.876 | 2 | V6 (Br p 91%) | C2 (Cu d 66% and Br p 31%) | 0.0012, 0.0405, 0.0661 | 0.0006 | 0.0199 | 0.0326 | weak |

The lowest transition, at (0.071, 0.5, 0.25), goes from Br p 76% and Pb s 22% to Cu d 68% and Br p 30%. It is forbidden. The lowest allowed one at the points listed lies 0.778 eV higher, at (0.071, 0.5, 0.25).

#### The spectrum

These are rows of VASP's imaginary part, every 0.1 eV and then every 0.5, on the 7×5×2 mesh, from just under the gap, before any shift.

```
  frequency dependent IMAGINARY DIELECTRIC FUNCTION (independent particle, no local field effects) density-density
     E(ev)      X         Y         Z
    1.000000    0.000000    0.000001    0.000001
    1.100000    0.000007    0.000035    0.000060
    1.200000    0.000151    0.000406    0.001252
    1.300000    0.001103    0.001904    0.007861
    1.400000    0.003255    0.004508    0.018368
    1.500000    0.008129    0.011784    0.030641
    1.600000    0.022548    0.051683    0.067288
    1.700000    0.060899    0.118665    0.131636
    1.800000    0.109526    0.155205    0.182047
    1.900000    0.135626    0.233303    0.210227
    2.000000    0.189362    0.411209    0.229265
    2.100000    0.335005    0.720037    0.244794
    2.200000    0.655714    1.322254    0.320965
    2.300000    0.900255    1.612733    0.411726
    2.400000    0.829431    1.659448    0.573765
    2.500000    0.697705    1.694809    0.782604
    2.600000    0.786610    1.571300    0.858772
    2.700000    0.980931    1.387022    1.255176
    2.800000    0.992031    1.354619    1.530265
    2.900000    0.690648    1.326628    1.185005
    3.000000    0.535428    1.214884    1.059656
    3.100000    0.403874    1.135706    0.796935
    3.200000    0.325959    1.140899    0.624092
    3.300000    0.281725    1.532897    0.703767
    3.400000    0.212295    1.536162    0.679140
    3.500000    0.261956    1.037193    0.632275
    3.600000    0.359144    1.111432    0.570085
    3.700000    0.576331    1.658447    0.682191
    3.800000    0.631794    1.794074    0.925578
    3.900000    0.715638    1.909638    1.097302
    4.000000    0.890536    1.978708    1.217613
    4.100000    1.051462    1.938082    1.678145
    4.200000    1.493073    1.982204    2.110989
    4.300000    1.463582    2.260812    2.464015
    4.400000    1.625644    2.990157    2.840698
    4.500000    2.355811    4.433091    2.342212
    4.600000    3.031371    5.475669    2.532363
    4.700000    3.849750    5.542778    3.203231
    4.800000    4.733906    5.170764    3.657712
    4.900000    4.914170    4.511803    3.976312
    5.000000    5.328356    4.382419    4.917132
    5.100000    7.561354    5.821456    6.256979
    5.200000    9.267442    5.679000    6.616385
    5.300000    7.050405    4.130230    5.824606
    5.400000    4.557531    3.324218    5.293341
    5.500000    4.283534    2.853525    5.417094
    5.600000    3.494380    2.621262    5.235536
    5.700000    3.425203    2.988765    5.640803
    5.800000    3.412827    3.190126    5.377571
    5.900000    3.042301    2.784418    5.261446
    6.000000    2.531139    2.505855    5.284859
    6.100000    2.553932    2.802064    5.434160
    6.200000    2.711604    2.748197    5.076555
    6.300000    2.787448    2.448179    3.939806
    6.400000    2.986754    2.144641    3.335560
    6.500000    3.223844    1.962728    3.125706
    6.600000    3.112332    1.994402    3.025151
    6.700000    3.451817    2.344290    2.878558
    6.800000    3.624119    2.470866    2.509140
    6.900000    3.476216    2.671478    2.025323
    7.000000    3.252083    2.651961    1.836001
    7.100000    3.118197    2.944917    1.873221
    7.200000    2.911562    3.148551    1.783122
    7.300000    2.599820    3.072930    1.784284
    7.400000    2.363513    3.014255    1.939386
    7.500000    2.199363    2.965372    2.157080
    7.600000    2.288149    3.253429    2.425746
    7.700000    2.507247    3.222791    2.675989
    7.800000    2.614236    3.190789    2.852504
    7.900000    2.676243    3.367900    3.092415
    8.000000    2.517860    3.346825    3.240874
    8.100000    2.151808    3.188756    3.248897
    8.200000    2.147482    3.111532    3.221180
    8.300000    2.252093    3.574174    3.078013
    8.400000    2.162147    3.355195    3.254419
    8.500000    2.195698    3.220131    3.427354
    8.600000    2.347381    3.285938    3.368771
    8.700000    2.389439    3.192133    3.311139
    8.800000    2.418577    3.069400    3.222901
    8.900000    2.475482    3.094284    3.150223
    9.000000    2.653524    3.216059    3.153041
    9.100000    3.011935    3.706780    3.295212
    9.200000    3.138969    4.081822    3.407275
    9.300000    3.378867    4.129111    3.439952
    9.400000    3.850263    4.187721    3.505376
    9.500000    4.107487    4.407673    3.457302
    9.600000    4.259436    4.691011    3.496593
    9.700000    4.251167    4.946823    3.610769
    9.800000    4.279084    5.107386    3.834358
    9.900000    4.076172    5.245765    4.350101
   10.000000    3.850480    5.393622    4.770161
   10.100000    3.771597    5.322854    4.986256
   10.200000    3.933892    5.466797    5.528780
   10.300000    3.960696    5.253033    5.536410
   10.400000    3.970391    4.890675    5.043327
   10.500000    4.218666    4.770750    4.785073
   10.600000    4.421573    4.463695    4.452852
   10.700000    4.059554    4.015473    3.885045
   10.800000    3.277537    3.592090    3.395309
   10.900000    3.237649    3.518765    3.275741
   11.000000    3.286301    3.638349    3.326024
   11.100000    3.359906    3.585987    3.373942
   11.200000    3.513333    3.675591    3.518404
   11.500000    3.492606    3.855354    3.810461
   12.000000    2.994993    2.904243    3.060470
   12.500000    2.352058    2.669406    2.546363
   13.000000    1.889870    1.836573    2.043769
   13.500000    1.845032    1.671405    1.777041
   14.000000    1.826694    1.535683    1.502543
   14.500000    1.605791    1.272178    1.327906
   15.000000    1.377036    1.040515    1.202951
   15.500000    1.195703    0.936188    0.935652
   16.000000    1.027306    0.845762    0.897227
   16.500000    0.903181    0.728562    0.786524
   17.000000    0.865498    0.720642    0.779237
   17.500000    0.839854    0.679503    0.713873
   18.000000    0.753734    0.611081    0.657271
   18.500000    0.729993    0.573826    0.586222
   19.000000    0.638309    0.502028    0.544596
   19.500000    0.660131    0.572760    0.577242
   20.000000    0.585206    0.504579    0.502731
   20.500000    0.601060    0.506662    0.510378
   21.000000    0.625074    0.552449    0.585337
   21.500000    0.515953    0.455270    0.478277
   22.000000    0.403608    0.381218    0.383877
   22.500000    0.312014    0.267777    0.282089
   23.000000    0.283935    0.252514    0.258062
   23.500000    0.256080    0.228425    0.262754
   24.000000    0.238955    0.223079    0.227553
```

Every transition under 30 eV was moved up by the 0.714 eV that brings the gap to HSE06's, with its dipole kept, and ε₁ was found again. That takes the mean static permittivity from 4.37 to 4.02, with principal values from 3.70 to 4.33.

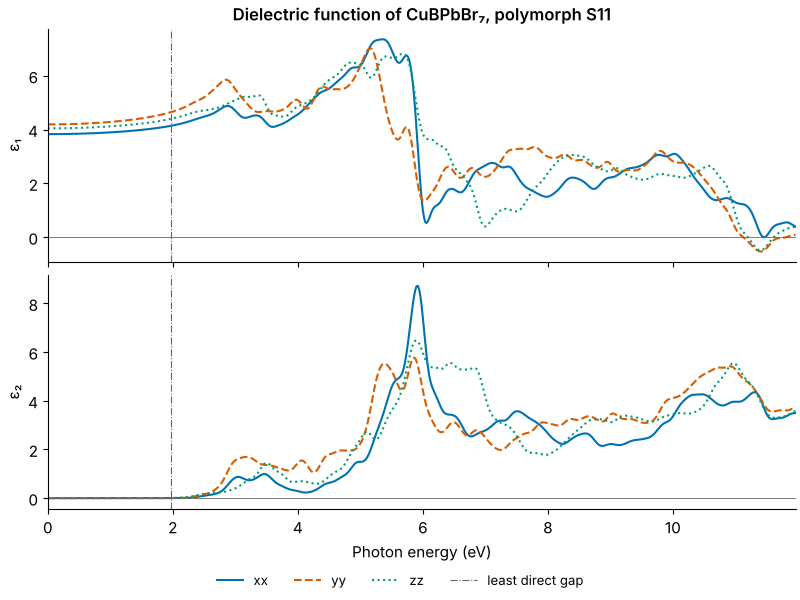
The real (top) and imaginary (bottom) diagonal parts of the dielectric tensor from independent transitions in r²SCAN+rVV10+U, moved up by 0.71 eV to HSE06's gap, smoothed by 0.05 eV.

The table gives the tensor that results, in the axes above, each value as a mean over 0.02 eV. The complex index is n + ik = √ε, the absorption coefficient is α = 4πk/λ, and the reflectance face on is |(√ε − 1)/(√ε + 1)|². In the table n, k and α are those of the mean of the tensor's diagonal, and R is the mean over its three principal polarisations.

| Energy (eV) | ε₁ xx | ε₁ yy | ε₁ zz | ε₁ xy | ε₁ xz | ε₁ yz | ε₂ xx | ε₂ yy | ε₂ zz | ε₂ xy | ε₂ xz | ε₂ yz | n | k | α (1/µm) | R (%) |
| --- | --- | --- | --- | --- | --- | --- | --- | --- | --- | --- | --- | --- | --- | --- | --- | --- |
| 0.0 | 3.83 | 4.19 | 4.04 | -0.25 | 0.02 | -0.02 | 0.00 | 0.00 | 0.00 | 0.00 | 0.00 | 0.00 | 2.005 | 0.000 | 0.00 | 11.2 |
| 0.5 | 3.85 | 4.21 | 4.06 | -0.26 | 0.03 | -0.02 | 0.00 | 0.00 | 0.00 | 0.00 | 0.00 | 0.00 | 2.010 | 0.000 | 0.00 | 11.2 |
| 1.0 | 3.89 | 4.28 | 4.12 | -0.27 | 0.03 | -0.02 | 0.00 | 0.00 | 0.00 | 0.00 | 0.00 | 0.00 | 2.024 | 0.000 | 0.00 | 11.5 |
| 1.1 | 3.91 | 4.30 | 4.13 | -0.28 | 0.04 | -0.02 | 0.00 | 0.00 | 0.00 | 0.00 | 0.00 | 0.00 | 2.029 | 0.000 | 0.00 | 11.5 |
| 1.2 | 3.93 | 4.33 | 4.15 | -0.28 | 0.04 | -0.02 | 0.00 | 0.00 | 0.00 | 0.00 | 0.00 | 0.00 | 2.033 | 0.000 | 0.00 | 11.6 |
| 1.3 | 3.94 | 4.35 | 4.17 | -0.29 | 0.04 | -0.02 | 0.00 | 0.00 | 0.00 | 0.00 | 0.00 | 0.00 | 2.039 | 0.000 | 0.00 | 11.7 |
| 1.4 | 3.96 | 4.38 | 4.20 | -0.29 | 0.05 | -0.02 | 0.00 | 0.00 | 0.00 | 0.00 | 0.00 | 0.00 | 2.045 | 0.000 | 0.00 | 11.8 |
| 1.5 | 3.99 | 4.42 | 4.22 | -0.30 | 0.05 | -0.02 | 0.00 | 0.00 | 0.00 | 0.00 | 0.00 | 0.00 | 2.051 | 0.000 | 0.00 | 11.9 |
| 1.6 | 4.01 | 4.45 | 4.25 | -0.31 | 0.05 | -0.02 | 0.00 | 0.00 | 0.00 | 0.00 | 0.00 | 0.00 | 2.059 | 0.000 | 0.00 | 12.0 |
| 1.7 | 4.04 | 4.50 | 4.28 | -0.32 | 0.06 | -0.02 | 0.00 | 0.00 | 0.00 | 0.00 | 0.00 | 0.00 | 2.067 | 0.000 | 0.00 | 12.1 |
| 1.8 | 4.07 | 4.54 | 4.32 | -0.33 | 0.07 | -0.02 | 0.00 | 0.00 | 0.00 | 0.00 | 0.00 | 0.00 | 2.077 | 0.000 | 0.00 | 12.2 |
| 1.9 | 4.11 | 4.60 | 4.36 | -0.35 | 0.08 | -0.02 | 0.00 | 0.00 | 0.00 | 0.00 | 0.00 | 0.00 | 2.088 | 0.000 | 0.00 | 12.4 |
| 2.0 | 4.15 | 4.67 | 4.41 | -0.37 | 0.09 | -0.02 | 0.00 | 0.00 | 0.01 | 0.00 | 0.00 | 0.00 | 2.100 | 0.001 | 0.02 | 12.6 |
| 2.1 | 4.20 | 4.74 | 4.47 | -0.39 | 0.10 | -0.02 | 0.00 | 0.00 | 0.02 | 0.00 | 0.00 | 0.00 | 2.114 | 0.002 | 0.04 | 12.8 |
| 2.2 | 4.26 | 4.84 | 4.53 | -0.41 | 0.12 | -0.03 | 0.01 | 0.01 | 0.03 | -0.01 | 0.01 | -0.01 | 2.132 | 0.004 | 0.08 | 13.0 |
| 2.3 | 4.33 | 4.97 | 4.61 | -0.45 | 0.14 | -0.04 | 0.02 | 0.04 | 0.06 | -0.01 | 0.01 | -0.03 | 2.153 | 0.009 | 0.22 | 13.3 |
| 2.4 | 4.41 | 5.08 | 4.68 | -0.47 | 0.16 | -0.01 | 0.05 | 0.11 | 0.12 | -0.02 | 0.03 | -0.07 | 2.173 | 0.022 | 0.54 | 13.6 |
| 2.5 | 4.48 | 5.19 | 4.71 | -0.52 | 0.19 | 0.04 | 0.10 | 0.15 | 0.18 | -0.01 | 0.05 | -0.05 | 2.189 | 0.033 | 0.83 | 13.9 |
| 2.6 | 4.55 | 5.38 | 4.74 | -0.60 | 0.21 | 0.08 | 0.13 | 0.22 | 0.21 | -0.02 | 0.10 | -0.02 | 2.211 | 0.042 | 1.10 | 14.2 |
| 2.7 | 4.66 | 5.58 | 4.79 | -0.76 | 0.20 | 0.06 | 0.18 | 0.38 | 0.23 | -0.04 | 0.13 | 0.04 | 2.240 | 0.059 | 1.62 | 14.6 |
| 2.8 | 4.83 | 5.84 | 4.88 | -0.97 | 0.22 | 0.03 | 0.30 | 0.66 | 0.24 | -0.26 | 0.15 | 0.02 | 2.278 | 0.088 | 2.51 | 15.1 |
| 2.9 | 4.90 | 5.85 | 4.99 | -0.96 | 0.25 | 0.04 | 0.61 | 1.25 | 0.31 | -0.68 | 0.21 | 0.02 | 2.296 | 0.158 | 4.63 | 15.6 |
| 3.0 | 4.71 | 5.48 | 5.09 | -0.66 | 0.24 | 0.03 | 0.88 | 1.58 | 0.39 | -0.96 | 0.30 | -0.01 | 2.267 | 0.210 | 6.39 | 15.5 |
| 3.1 | 4.44 | 5.20 | 5.21 | -0.30 | 0.16 | 0.16 | 0.86 | 1.66 | 0.54 | -0.97 | 0.35 | 0.00 | 2.236 | 0.229 | 7.18 | 15.3 |
| 3.2 | 4.44 | 4.92 | 5.22 | -0.15 | 0.16 | 0.13 | 0.71 | 1.71 | 0.76 | -0.83 | 0.34 | 0.17 | 2.218 | 0.239 | 7.76 | 15.1 |
| 3.3 | 4.53 | 4.67 | 5.21 | -0.07 | 0.22 | 0.01 | 0.76 | 1.59 | 0.85 | -0.83 | 0.41 | 0.12 | 2.206 | 0.242 | 8.09 | 15.0 |
| 3.4 | 4.52 | 4.65 | 5.34 | 0.10 | 0.22 | 0.13 | 0.94 | 1.38 | 1.18 | -0.80 | 0.67 | 0.05 | 2.214 | 0.264 | 9.09 | 15.2 |
| 3.5 | 4.21 | 4.69 | 4.85 | 0.22 | -0.20 | 0.19 | 1.02 | 1.35 | 1.55 | -0.66 | 0.86 | 0.24 | 2.162 | 0.302 | 10.72 | 14.8 |
| 3.6 | 4.07 | 4.67 | 4.51 | 0.26 | -0.45 | 0.06 | 0.72 | 1.33 | 1.21 | -0.57 | 0.54 | 0.34 | 2.117 | 0.257 | 9.38 | 13.8 |
| 3.7 | 4.17 | 4.68 | 4.52 | 0.31 | -0.42 | -0.05 | 0.55 | 1.23 | 1.07 | -0.46 | 0.41 | 0.38 | 2.123 | 0.224 | 8.38 | 13.6 |
| 3.8 | 4.25 | 4.77 | 4.44 | 0.33 | -0.46 | -0.21 | 0.43 | 1.16 | 0.86 | -0.38 | 0.31 | 0.37 | 2.127 | 0.191 | 7.37 | 13.5 |
| 3.9 | 4.42 | 5.02 | 4.68 | 0.36 | -0.41 | -0.31 | 0.33 | 1.11 | 0.63 | -0.27 | 0.23 | 0.24 | 2.176 | 0.158 | 6.26 | 14.0 |
| 4.0 | 4.55 | 5.16 | 4.88 | 0.36 | -0.43 | -0.34 | 0.29 | 1.48 | 0.70 | -0.16 | 0.20 | 0.11 | 2.213 | 0.186 | 7.55 | 14.6 |
| 4.1 | 4.76 | 4.79 | 4.95 | 0.33 | -0.40 | -0.19 | 0.21 | 1.58 | 0.69 | -0.04 | 0.12 | -0.03 | 2.206 | 0.188 | 7.81 | 14.6 |
| 4.2 | 5.01 | 4.79 | 5.07 | 0.25 | -0.37 | -0.12 | 0.25 | 1.09 | 0.63 | 0.04 | 0.10 | 0.09 | 2.231 | 0.147 | 6.27 | 14.7 |
| 4.3 | 5.26 | 5.43 | 5.31 | 0.19 | -0.34 | -0.17 | 0.34 | 1.05 | 0.57 | 0.13 | 0.06 | 0.09 | 2.313 | 0.141 | 6.16 | 15.9 |
| 4.4 | 5.44 | 5.67 | 5.63 | 0.04 | -0.30 | -0.11 | 0.55 | 1.61 | 0.66 | 0.17 | 0.08 | 0.05 | 2.370 | 0.198 | 8.82 | 16.9 |
| 4.5 | 5.50 | 5.45 | 5.86 | -0.01 | -0.30 | -0.09 | 0.63 | 1.81 | 0.89 | 0.11 | 0.12 | 0.21 | 2.379 | 0.233 | 10.64 | 17.2 |
| 4.6 | 5.73 | 5.53 | 5.97 | -0.07 | -0.37 | -0.29 | 0.70 | 1.89 | 1.08 | 0.24 | 0.11 | 0.20 | 2.409 | 0.254 | 11.84 | 17.7 |
| 4.7 | 5.91 | 5.47 | 6.21 | -0.35 | -0.35 | -0.30 | 0.88 | 1.97 | 1.19 | 0.15 | 0.02 | 0.05 | 2.438 | 0.276 | 13.17 | 18.1 |
| 4.8 | 6.17 | 5.59 | 6.51 | -0.36 | -0.26 | -0.22 | 1.01 | 1.95 | 1.60 | -0.13 | 0.06 | -0.02 | 2.487 | 0.306 | 14.87 | 18.8 |
| 4.9 | 6.35 | 5.87 | 6.46 | -0.19 | -0.30 | -0.09 | 1.44 | 1.96 | 2.05 | -0.22 | 0.23 | 0.02 | 2.521 | 0.360 | 17.89 | 19.5 |
| 5.0 | 6.29 | 6.37 | 6.49 | -0.09 | -0.64 | 0.00 | 1.49 | 2.19 | 2.38 | -0.19 | 0.21 | 0.22 | 2.557 | 0.395 | 20.00 | 20.2 |
| 5.1 | 6.82 | 6.94 | 6.11 | 0.00 | -0.63 | -0.23 | 1.56 | 2.83 | 2.86 | -0.07 | -0.23 | 0.53 | 2.614 | 0.462 | 23.88 | 21.3 |
| 5.2 | 7.30 | 7.09 | 5.83 | -0.09 | -0.34 | -0.67 | 2.25 | 4.22 | 2.41 | 0.08 | -0.22 | 0.47 | 2.655 | 0.557 | 29.38 | 22.4 |
| 5.3 | 7.32 | 6.08 | 6.51 | -0.29 | -0.30 | -0.98 | 2.98 | 5.37 | 2.44 | 0.16 | -0.10 | 0.08 | 2.663 | 0.675 | 36.25 | 23.5 |
| 5.4 | 7.40 | 4.80 | 6.76 | -0.59 | -0.37 | -0.84 | 3.73 | 5.60 | 3.12 | -0.04 | 0.00 | -0.42 | 2.635 | 0.787 | 43.08 | 24.3 |
| 5.5 | 6.99 | 3.97 | 6.64 | -0.43 | -0.52 | -0.41 | 4.63 | 5.24 | 3.62 | -0.43 | -0.08 | -0.70 | 2.574 | 0.873 | 48.68 | 24.3 |
| 5.6 | 6.36 | 3.48 | 6.70 | -0.13 | -0.61 | 0.17 | 4.93 | 4.64 | 3.95 | -0.22 | -0.20 | -0.38 | 2.513 | 0.896 | 50.88 | 23.9 |
| 5.7 | 6.74 | 4.09 | 6.91 | -0.56 | -0.50 | -0.12 | 5.16 | 4.27 | 4.74 | -0.03 | -0.55 | 0.24 | 2.597 | 0.910 | 52.55 | 24.6 |
| 5.8 | 6.70 | 4.01 | 6.40 | -0.82 | -0.14 | -0.60 | 7.17 | 5.63 | 6.06 | -0.68 | -0.46 | -0.01 | 2.664 | 1.180 | 69.34 | 28.1 |
| 5.9 | 4.17 | 2.07 | 4.84 | -0.19 | -0.19 | -0.38 | 9.18 | 5.83 | 6.64 | -1.19 | -0.31 | -0.27 | 2.429 | 1.485 | 88.79 | 30.3 |
| 6.0 | 0.44 | 1.20 | 3.69 | 0.45 | -0.19 | -0.39 | 7.57 | 4.33 | 5.96 | -0.86 | -0.26 | -0.01 | 1.999 | 1.489 | 90.58 | 28.9 |
| 6.1 | 0.70 | 1.53 | 3.67 | 0.49 | -0.36 | -0.69 | 4.72 | 3.40 | 5.31 | -0.42 | -0.42 | -0.12 | 1.852 | 1.209 | 74.76 | 23.7 |
| 6.2 | 1.19 | 1.80 | 3.53 | 0.40 | 0.07 | -0.80 | 4.35 | 2.92 | 5.43 | -0.19 | -0.68 | -0.34 | 1.862 | 1.136 | 71.42 | 21.6 |
| 6.3 | 1.34 | 2.35 | 3.38 | 0.25 | 0.37 | -0.88 | 3.57 | 2.62 | 5.22 | -0.11 | -0.13 | -0.72 | 1.848 | 1.029 | 65.73 | 19.5 |
| 6.4 | 1.80 | 2.70 | 3.22 | 0.23 | -0.09 | -0.51 | 3.43 | 2.95 | 5.59 | -0.10 | 0.16 | -1.13 | 1.913 | 1.043 | 67.66 | 19.6 |
| 6.5 | 1.80 | 2.41 | 2.54 | 0.21 | -0.30 | -0.11 | 3.42 | 3.20 | 5.47 | 0.03 | -0.09 | -1.11 | 1.853 | 1.087 | 71.60 | 20.0 |
| 6.6 | 1.60 | 2.13 | 2.40 | 0.02 | -0.29 | 0.17 | 3.13 | 2.85 | 5.26 | 0.11 | -0.24 | -1.00 | 1.776 | 1.054 | 70.50 | 19.0 |
| 6.7 | 1.85 | 2.41 | 2.07 | -0.11 | -0.14 | 0.32 | 2.58 | 2.50 | 5.27 | -0.05 | -0.36 | -0.77 | 1.755 | 0.984 | 66.82 | 17.5 |
| 6.8 | 2.36 | 2.65 | 1.79 | -0.03 | -0.04 | 0.28 | 2.51 | 2.74 | 5.36 | -0.13 | -0.25 | -0.68 | 1.798 | 0.984 | 67.85 | 18.1 |
| 6.9 | 2.54 | 2.33 | 0.73 | -0.02 | -0.06 | 0.43 | 2.70 | 2.81 | 5.24 | -0.11 | -0.17 | -0.66 | 1.719 | 1.043 | 72.91 | 19.3 |
| 7.0 | 2.67 | 2.22 | 0.29 | 0.05 | -0.17 | 0.51 | 2.76 | 2.48 | 4.08 | -0.12 | -0.14 | -0.46 | 1.625 | 0.956 | 67.84 | 18.2 |
| 7.1 | 2.78 | 2.35 | 0.67 | 0.05 | -0.23 | 0.43 | 2.95 | 2.17 | 3.37 | 0.04 | -0.26 | -0.30 | 1.637 | 0.865 | 62.25 | 16.4 |
| 7.2 | 2.69 | 2.64 | 0.94 | -0.13 | -0.14 | 0.35 | 3.21 | 1.98 | 3.16 | 0.03 | -0.33 | -0.31 | 1.669 | 0.834 | 60.88 | 15.7 |
| 7.3 | 2.55 | 3.04 | 1.08 | -0.15 | -0.11 | 0.39 | 3.14 | 1.98 | 3.03 | -0.04 | -0.29 | -0.32 | 1.693 | 0.802 | 59.31 | 15.4 |
| 7.4 | 2.68 | 3.28 | 1.01 | -0.20 | -0.09 | 0.45 | 3.38 | 2.31 | 2.92 | -0.09 | -0.36 | -0.25 | 1.734 | 0.827 | 62.03 | 16.2 |
| 7.5 | 2.28 | 3.26 | 0.93 | -0.10 | 0.00 | 0.48 | 3.61 | 2.45 | 2.57 | -0.19 | -0.29 | -0.15 | 1.695 | 0.848 | 64.49 | 16.3 |
| 7.6 | 1.95 | 3.30 | 1.11 | -0.02 | -0.06 | 0.44 | 3.49 | 2.64 | 2.08 | -0.07 | -0.22 | 0.02 | 1.671 | 0.820 | 63.18 | 15.2 |
| 7.7 | 1.78 | 3.25 | 1.55 | -0.10 | -0.15 | 0.24 | 3.27 | 2.66 | 1.85 | 0.07 | -0.28 | 0.07 | 1.672 | 0.775 | 60.51 | 14.0 |
| 7.8 | 1.66 | 3.41 | 1.86 | -0.35 | -0.11 | 0.17 | 3.15 | 2.90 | 1.87 | 0.07 | -0.43 | -0.06 | 1.706 | 0.774 | 61.17 | 14.2 |
| 7.9 | 1.54 | 3.15 | 2.04 | -0.43 | 0.06 | 0.25 | 2.94 | 3.15 | 1.80 | -0.15 | -0.43 | -0.08 | 1.689 | 0.779 | 62.38 | 14.2 |
| 8.0 | 1.47 | 2.97 | 2.40 | -0.37 | 0.11 | 0.24 | 2.65 | 3.07 | 1.76 | -0.29 | -0.33 | 0.00 | 1.683 | 0.742 | 60.14 | 13.5 |
| 8.1 | 1.63 | 2.92 | 2.68 | -0.25 | 0.08 | 0.18 | 2.39 | 3.02 | 1.91 | -0.31 | -0.23 | 0.00 | 1.710 | 0.714 | 58.62 | 13.2 |
| 8.2 | 1.83 | 3.02 | 2.92 | -0.30 | -0.05 | 0.16 | 2.21 | 2.94 | 2.12 | -0.21 | -0.23 | 0.03 | 1.752 | 0.692 | 57.48 | 13.1 |
| 8.3 | 2.16 | 3.11 | 3.03 | -0.42 | -0.09 | 0.03 | 2.26 | 3.21 | 2.39 | -0.32 | -0.36 | 0.03 | 1.813 | 0.722 | 60.78 | 13.9 |
| 8.4 | 2.23 | 2.84 | 3.07 | -0.43 | -0.03 | -0.01 | 2.48 | 3.26 | 2.63 | -0.45 | -0.50 | -0.13 | 1.817 | 0.768 | 65.34 | 14.6 |
| 8.5 | 2.16 | 2.88 | 3.01 | -0.38 | 0.18 | 0.07 | 2.61 | 3.19 | 2.84 | -0.65 | -0.56 | -0.22 | 1.819 | 0.792 | 68.20 | 15.0 |
| 8.6 | 2.03 | 2.84 | 3.00 | -0.18 | 0.31 | 0.15 | 2.68 | 3.36 | 3.07 | -0.77 | -0.42 | -0.25 | 1.822 | 0.833 | 72.60 | 15.7 |
| 8.7 | 1.77 | 2.63 | 2.74 | 0.04 | 0.30 | 0.29 | 2.56 | 3.36 | 3.25 | -0.72 | -0.30 | -0.22 | 1.768 | 0.864 | 76.19 | 15.8 |
| 8.8 | 1.84 | 2.55 | 2.61 | 0.12 | 0.24 | 0.24 | 2.18 | 3.21 | 3.23 | -0.57 | -0.27 | -0.07 | 1.737 | 0.827 | 73.79 | 14.9 |
| 8.9 | 2.15 | 2.77 | 2.45 | 0.00 | 0.22 | 0.18 | 2.13 | 3.08 | 3.23 | -0.48 | -0.34 | -0.21 | 1.760 | 0.800 | 72.15 | 14.7 |
| 9.0 | 2.22 | 2.78 | 2.45 | 0.02 | 0.36 | 0.36 | 2.25 | 3.52 | 3.09 | -0.74 | -0.43 | -0.19 | 1.781 | 0.829 | 75.64 | 15.5 |
| 9.1 | 2.27 | 2.40 | 2.61 | 0.34 | 0.57 | 0.39 | 2.17 | 3.40 | 3.22 | -0.64 | -0.30 | -0.10 | 1.766 | 0.830 | 76.54 | 15.6 |
| 9.2 | 2.46 | 2.46 | 2.41 | 0.29 | 0.58 | 0.44 | 2.19 | 3.23 | 3.43 | -0.40 | -0.07 | 0.01 | 1.771 | 0.833 | 77.63 | 15.6 |
| 9.3 | 2.57 | 2.52 | 2.27 | 0.17 | 0.49 | 0.30 | 2.32 | 3.26 | 3.36 | -0.42 | 0.09 | 0.20 | 1.777 | 0.839 | 79.08 | 15.6 |
| 9.4 | 2.58 | 2.46 | 2.19 | 0.20 | 0.32 | 0.08 | 2.39 | 3.21 | 3.33 | -0.50 | 0.10 | 0.06 | 1.766 | 0.843 | 80.32 | 15.6 |
| 9.5 | 2.67 | 2.57 | 2.13 | 0.29 | 0.34 | 0.16 | 2.41 | 3.09 | 3.25 | -0.50 | 0.07 | -0.16 | 1.771 | 0.823 | 79.27 | 15.5 |
| 9.6 | 2.79 | 2.76 | 2.15 | 0.34 | 0.28 | 0.39 | 2.46 | 3.09 | 3.16 | -0.44 | 0.15 | -0.16 | 1.795 | 0.809 | 78.69 | 15.5 |
| 9.7 | 3.02 | 3.06 | 2.29 | 0.35 | 0.22 | 0.50 | 2.61 | 3.18 | 3.14 | -0.44 | 0.14 | -0.01 | 1.854 | 0.803 | 78.97 | 15.9 |
| 9.8 | 3.08 | 3.27 | 2.37 | 0.50 | 0.18 | 0.49 | 2.97 | 3.64 | 3.27 | -0.40 | 0.10 | 0.18 | 1.910 | 0.862 | 85.63 | 17.3 |
| 9.9 | 2.96 | 3.02 | 2.31 | 0.51 | 0.24 | 0.37 | 3.13 | 4.05 | 3.40 | -0.18 | 0.08 | 0.26 | 1.903 | 0.927 | 93.00 | 18.1 |
| 10.0 | 3.14 | 2.80 | 2.29 | 0.40 | 0.29 | 0.33 | 3.31 | 4.11 | 3.43 | -0.11 | 0.18 | 0.25 | 1.908 | 0.948 | 96.06 | 18.5 |
| 10.1 | 3.01 | 2.76 | 2.23 | 0.35 | 0.22 | 0.35 | 3.81 | 4.17 | 3.51 | -0.02 | 0.32 | 0.35 | 1.916 | 1.000 | 102.38 | 19.4 |
| 10.2 | 2.72 | 2.77 | 2.20 | 0.14 | 0.07 | 0.22 | 4.07 | 4.38 | 3.47 | 0.01 | 0.39 | 0.47 | 1.909 | 1.040 | 107.57 | 19.9 |
| 10.3 | 2.35 | 2.66 | 2.30 | 0.03 | -0.12 | 0.03 | 4.26 | 4.65 | 3.47 | -0.17 | 0.38 | 0.49 | 1.902 | 1.085 | 113.28 | 20.6 |
| 10.4 | 2.04 | 2.46 | 2.43 | 0.06 | -0.26 | -0.11 | 4.25 | 4.92 | 3.59 | -0.25 | 0.28 | 0.33 | 1.891 | 1.124 | 118.49 | 21.4 |
| 10.5 | 1.75 | 2.15 | 2.60 | 0.02 | -0.39 | -0.06 | 4.28 | 5.10 | 3.79 | -0.45 | 0.14 | 0.24 | 1.879 | 1.168 | 124.31 | 22.2 |
| 10.6 | 1.44 | 1.89 | 2.69 | 0.30 | -0.41 | -0.08 | 4.11 | 5.22 | 4.27 | -0.62 | -0.13 | 0.29 | 1.866 | 1.214 | 130.47 | 23.1 |
| 10.7 | 1.36 | 1.54 | 2.37 | 0.55 | -0.27 | -0.26 | 3.88 | 5.38 | 4.75 | -0.51 | -0.33 | 0.23 | 1.836 | 1.271 | 137.85 | 24.0 |
| 10.8 | 1.43 | 1.17 | 2.11 | 0.65 | -0.04 | -0.26 | 3.77 | 5.33 | 4.94 | -0.29 | -0.39 | -0.07 | 1.804 | 1.297 | 141.99 | 24.5 |
| 10.9 | 1.47 | 0.89 | 1.75 | 0.60 | 0.11 | -0.03 | 3.91 | 5.44 | 5.46 | -0.20 | -0.34 | -0.19 | 1.802 | 1.371 | 151.42 | 25.9 |
| 11.0 | 1.27 | 0.28 | 0.82 | 0.68 | 0.24 | 0.22 | 3.97 | 5.32 | 5.59 | -0.14 | -0.29 | -0.14 | 1.705 | 1.455 | 162.22 | 27.7 |
| 11.1 | 1.24 | 0.04 | 0.22 | 0.80 | 0.42 | 0.33 | 3.95 | 4.93 | 5.11 | 0.07 | -0.13 | 0.12 | 1.611 | 1.448 | 162.86 | 28.2 |
| 11.2 | 1.17 | -0.15 | 0.02 | 0.65 | 0.40 | 0.20 | 4.17 | 4.78 | 4.79 | 0.39 | 0.18 | 0.33 | 1.572 | 1.458 | 165.47 | 28.6 |
| 11.3 | 0.74 | -0.41 | -0.35 | 0.39 | 0.18 | 0.01 | 4.41 | 4.50 | 4.52 | 0.52 | 0.40 | 0.39 | 1.495 | 1.496 | 171.35 | 29.6 |
| 11.4 | 0.04 | -0.58 | -0.53 | 0.03 | -0.21 | -0.16 | 4.16 | 4.09 | 3.96 | 0.54 | 0.41 | 0.33 | 1.366 | 1.490 | 172.16 | 30.0 |
| 11.5 | -0.01 | -0.42 | -0.35 | -0.19 | -0.38 | -0.25 | 3.36 | 3.64 | 3.45 | 0.24 | 0.05 | 0.17 | 1.270 | 1.370 | 159.64 | 27.7 |
| 11.6 | 0.42 | -0.11 | -0.01 | -0.15 | -0.22 | -0.20 | 3.22 | 3.53 | 3.29 | 0.03 | -0.15 | 0.06 | 1.313 | 1.274 | 149.78 | 24.8 |
| 11.7 | 0.48 | -0.02 | 0.17 | -0.08 | -0.08 | -0.17 | 3.29 | 3.63 | 3.32 | -0.12 | -0.13 | 0.03 | 1.347 | 1.267 | 150.21 | 24.3 |
| 11.8 | 0.57 | -0.02 | 0.29 | 0.01 | -0.13 | -0.16 | 3.32 | 3.58 | 3.36 | -0.11 | -0.04 | -0.01 | 1.362 | 1.256 | 150.17 | 23.9 |
| 11.9 | 0.48 | 0.08 | 0.38 | -0.04 | -0.23 | -0.14 | 3.51 | 3.65 | 3.49 | -0.20 | -0.15 | -0.08 | 1.393 | 1.274 | 153.71 | 24.3 |
| 12.0 | 0.31 | 0.03 | 0.31 | 0.11 | -0.17 | -0.07 | 3.45 | 3.88 | 3.74 | -0.31 | -0.30 | -0.13 | 1.398 | 1.319 | 160.42 | 25.3 |
| 12.5 | -0.28 | -0.91 | -0.72 | 0.39 | 0.32 | 0.07 | 3.05 | 3.18 | 3.39 | 0.06 | -0.13 | 0.14 | 1.147 | 1.397 | 176.99 | 30.3 |
| 13.0 | -0.54 | -0.93 | -0.90 | 0.15 | 0.34 | -0.08 | 2.56 | 2.86 | 2.62 | -0.10 | -0.22 | 0.14 | 1.001 | 1.339 | 176.43 | 30.7 |
| 13.5 | -0.37 | -1.20 | -0.89 | 0.24 | 0.18 | -0.02 | 1.95 | 2.09 | 2.14 | 0.13 | 0.04 | -0.04 | 0.835 | 1.233 | 168.67 | 31.8 |
| 14.0 | -0.23 | -0.78 | -0.76 | 0.18 | 0.15 | -0.03 | 2.05 | 1.67 | 1.92 | 0.14 | 0.20 | 0.02 | 0.832 | 1.132 | 160.58 | 29.2 |
| 14.5 | -0.16 | -0.65 | -0.63 | 0.16 | 0.06 | -0.02 | 1.78 | 1.63 | 1.54 | 0.08 | 0.14 | -0.03 | 0.787 | 1.048 | 154.05 | 27.3 |
| 15.0 | -0.29 | -0.64 | -0.57 | 0.11 | 0.07 | -0.04 | 1.68 | 1.39 | 1.43 | 0.13 | 0.12 | 0.01 | 0.735 | 1.019 | 154.99 | 28.1 |
| 15.5 | -0.37 | -0.61 | -0.51 | 0.05 | 0.01 | 0.00 | 1.45 | 1.20 | 1.22 | 0.12 | 0.13 | -0.03 | 0.666 | 0.969 | 152.26 | 28.8 |
| 16.0 | -0.23 | -0.38 | -0.44 | 0.03 | -0.02 | 0.01 | 1.30 | 1.00 | 1.05 | 0.08 | 0.09 | 0.02 | 0.641 | 0.871 | 141.32 | 26.3 |
| 16.5 | -0.26 | -0.32 | -0.29 | 0.05 | 0.00 | -0.02 | 1.13 | 0.90 | 1.03 | 0.06 | 0.08 | -0.02 | 0.622 | 0.822 | 137.52 | 25.1 |
| 17.0 | -0.17 | -0.24 | -0.25 | 0.07 | -0.03 | 0.02 | 0.95 | 0.73 | 0.84 | 0.04 | 0.07 | -0.02 | 0.569 | 0.737 | 127.07 | 24.6 |
| 17.5 | -0.07 | -0.13 | -0.11 | 0.04 | -0.03 | 0.02 | 0.89 | 0.76 | 0.77 | 0.10 | 0.03 | 0.00 | 0.596 | 0.676 | 119.93 | 21.0 |
| 18.0 | -0.01 | -0.07 | -0.07 | 0.04 | 0.00 | 0.00 | 0.85 | 0.67 | 0.71 | 0.09 | 0.04 | 0.02 | 0.591 | 0.632 | 115.30 | 19.8 |
| 18.5 | 0.01 | -0.05 | -0.05 | 0.01 | -0.03 | 0.01 | 0.77 | 0.64 | 0.66 | 0.12 | 0.02 | 0.02 | 0.577 | 0.601 | 112.77 | 19.3 |
| 19.0 | 0.07 | 0.04 | 0.03 | 0.00 | -0.01 | 0.00 | 0.78 | 0.58 | 0.59 | 0.08 | 0.02 | 0.02 | 0.592 | 0.550 | 105.89 | 16.8 |
| 19.5 | 0.06 | 0.07 | 0.08 | -0.02 | -0.02 | 0.00 | 0.71 | 0.53 | 0.55 | 0.05 | 0.01 | 0.01 | 0.580 | 0.515 | 101.69 | 16.0 |
| 20.0 | 0.15 | 0.18 | 0.17 | -0.01 | -0.01 | 0.00 | 0.60 | 0.49 | 0.50 | 0.06 | 0.00 | -0.01 | 0.600 | 0.440 | 89.27 | 12.9 |
| 20.5 | 0.14 | 0.18 | 0.19 | 0.00 | -0.03 | 0.00 | 0.62 | 0.52 | 0.51 | 0.04 | 0.01 | 0.01 | 0.610 | 0.449 | 93.27 | 12.6 |
| 21.0 | 0.17 | 0.23 | 0.21 | 0.00 | -0.01 | 0.00 | 0.61 | 0.53 | 0.54 | 0.04 | -0.01 | 0.01 | 0.632 | 0.443 | 94.37 | 11.6 |
| 21.5 | 0.12 | 0.21 | 0.26 | 0.02 | -0.02 | 0.00 | 0.70 | 0.63 | 0.57 | 0.06 | -0.01 | 0.03 | 0.655 | 0.482 | 105.05 | 11.8 |
| 22.0 | 0.12 | 0.17 | 0.18 | -0.02 | 0.01 | -0.02 | 0.56 | 0.52 | 0.52 | 0.06 | 0.00 | 0.01 | 0.596 | 0.449 | 100.17 | 13.3 |
| 22.5 | 0.05 | 0.12 | 0.10 | -0.02 | 0.00 | -0.02 | 0.49 | 0.44 | 0.46 | 0.05 | 0.01 | -0.01 | 0.528 | 0.437 | 99.64 | 16.3 |
| 23.0 | 0.12 | 0.14 | 0.15 | -0.02 | -0.01 | -0.01 | 0.33 | 0.29 | 0.30 | 0.03 | 0.01 | 0.00 | 0.486 | 0.314 | 73.14 | 15.7 |
| 23.5 | 0.19 | 0.23 | 0.23 | -0.02 | -0.01 | -0.01 | 0.29 | 0.26 | 0.27 | 0.02 | 0.00 | 0.00 | 0.530 | 0.254 | 60.58 | 11.9 |
| 24.0 | 0.24 | 0.27 | 0.28 | -0.02 | 0.00 | -0.01 | 0.26 | 0.24 | 0.26 | 0.02 | 0.00 | 0.00 | 0.560 | 0.224 | 54.56 | 9.8 |
| 24.5 | 0.28 | 0.32 | 0.30 | -0.02 | 0.00 | -0.01 | 0.25 | 0.22 | 0.24 | 0.01 | 0.00 | -0.01 | 0.584 | 0.201 | 49.86 | 8.4 |
| 25.0 | 0.32 | 0.35 | 0.34 | -0.02 | -0.01 | 0.00 | 0.23 | 0.22 | 0.23 | 0.01 | 0.00 | -0.01 | 0.608 | 0.185 | 46.85 | 7.2 |

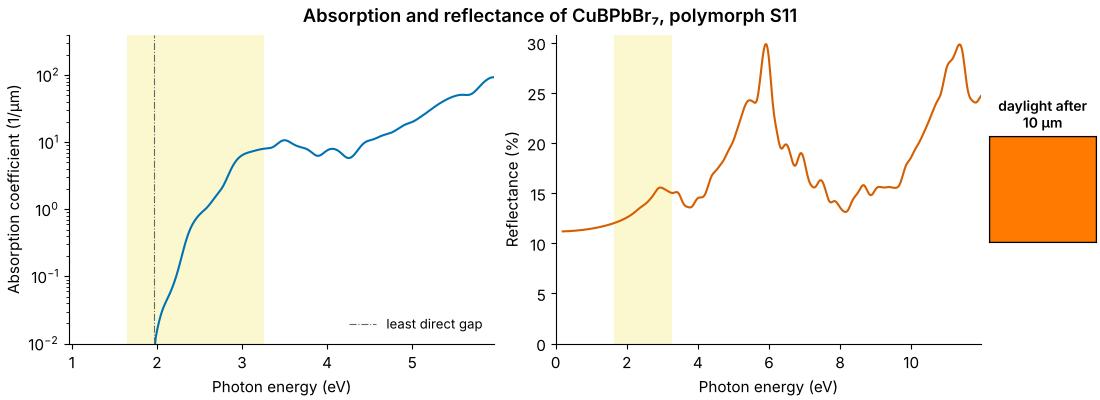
The absorption coefficient of the mean permittivity (left), and the reflectance face on as a mean over polarisations, smoothed by 0.05 eV (middle), moved up by 0.71 eV to HSE06's gap. Yellow marks the visible range. The square is the colour of daylight after 10 µm of the crystal, with no loss to reflection.

Daylight that has passed 10 µm of the crystal has the CIELAB coordinates L* 67, a* 48, b* 114, which is orange. With no shift it has L* 0, a* 0, b* 0, which is black. Daylight and the eye are the CIE's standards, D65 and the observer of 1931.

These are the most prominent peaks of the mean ε₂ between bands below 12 eV, after smoothing by 0.1 eV. The shares are those of the transitions within 0.25 eV of each, by the shells on which they start and end.

| Energy (eV) | ε₂ | Largest shares |
| --- | --- | --- |
| 3.48 | 1.19 | Br p → Cu d 56% and Br p → Br p 32% |
| 5.88 | 6.38 | Br p → Pb p 36%, Br p → Br p 24% and Br p → B p 17% |
| 10.94 | 4.87 | Br p → Br d 25% and Br p → Br p 22% |

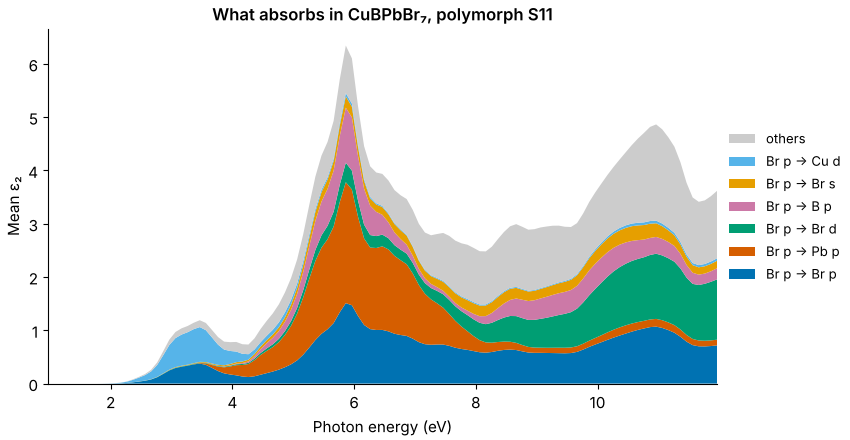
The mean ε₂, moved up by 0.71 eV to HSE06's gap, smoothed by 0.1 eV and split by the shells on which its transitions start and end. The shares are those at the coarser mesh's points, by the states' weights in the atoms' spheres.

#### Energy loss and films

A fast electron loses energy in proportion to −Im(1/ε), which peaks at a plasmon, where ε₁ passes through zero. A peak at which ε₁ stays far from zero comes from transitions between bands, and the main plasmon can lie above the range shown. Local fields, which are left out, move such peaks, and transitions above 30 eV count here only by their static part.

A free-standing film of thickness d passes the share |(1 − r²) e^(iδ) / (1 − r² e^(2iδ))|² of the light, with r = (√ε − 1)/(√ε + 1) and δ = 2π √ε d/λ. The table gives it in %, for the mean permittivity.

| Wavelength (nm) | 50 nm | 200 nm | 1000 nm |
| --- | --- | --- | --- |
| 193 | 2.7 | 0.0 | 0.0 |
| 248 | 27.5 | 1.2 | 0.0 |
| 355 | 40.0 | 8.5 | 0.0 |
| 405 | 43.1 | 18.1 | 0.1 |
| 486 | 55.1 | 66.3 | 31.4 |
| 589 | 64.4 | 60.3 | 79.7 |
| 656 | 68.6 | 73.1 | 65.3 |
| 1064 | 84.1 | 78.7 | 85.3 |
| 1550 | 91.6 | 63.4 | 65.8 |
| 2500 | 96.6 | 70.9 | 66.3 |

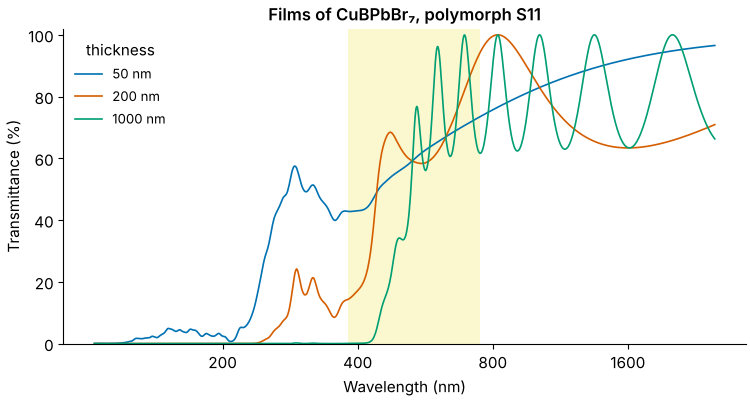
The transmittance of free-standing films of fine grains, with their interference fringes, moved up by 0.71 eV to HSE06's gap. Yellow marks the visible range.

#### Refractive index

Under the gap the principal indices are the roots of the tensor's eigenvalues, and the birefringence is the greatest less the least. The lattice's part, which lowers the index in the infrared, is left out.

| Wavelength (nm) | Least | Middle | Greatest | Mean | Birefringence |
| --- | --- | --- | --- | --- | --- |
| 1064 | 1.943 | 2.035 | 2.113 | 2.031 | 0.171 |
| 1550 | 1.932 | 2.022 | 2.095 | 2.016 | 0.163 |
| 2500 | 1.927 | 2.014 | 2.085 | 2.009 | 0.159 |
| 5000 | 1.924 | 2.011 | 2.081 | 2.005 | 0.157 |

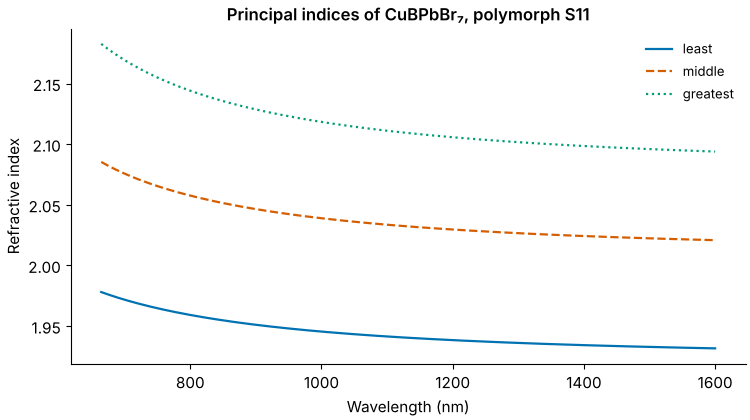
The three principal refractive indices where the crystal doesn't absorb by direct transitions, moved up by 0.71 eV to HSE06's gap. The lattice's part is left out.

Up to 1.47 eV the mean permittivity fits Sellmeier's form n² = 2.7595 + 1.2621 λ²/(λ² − 0.08797), with λ in µm, and misses by 4.5e-05 as a root mean square. From it come the group index, n − λ dn/dλ, and the dispersion of the group velocity, λ³/(2πc²) d²n/dλ². The lattice's part, which turns the dispersion negative in the infrared, is left out.

| Wavelength (nm) | Index | Group index | Dispersion (fs²/mm) |
| --- | --- | --- | --- |
| 1064 | 2.032 | 2.088 | 354 |
| 1550 | 2.017 | 2.042 | 213 |
| 2500 | 2.010 | 2.019 | 123 |

#### As a solar absorber

A film of thickness d with a mirror behind it absorbs the share 1 − exp(−2αd) of each energy in the standard spectrum AM1.5G (ASTM G173, 1000 W/m²), which gives its short-circuit current J. Its dark current is taken as the emission of a perfect absorber with its gap of 1.7620 eV, without spin–orbit coupling, at 300 K: J₀ = 2πq (kT)³ (x² + 2x + 2) exp(−x)/(h³c²) = 3.29e-24 mA/cm², with q the electron's charge and x the gap over kT. So a weak edge lowers the current, and isn't allowed to raise the open-circuit voltage, V = kT ln(J/J₀ + 1)/q. The efficiency is the greatest power on the diode's curve, J × V × the fill factor, over the sunlight's. All the sunlight above the gap would give 20.7 mA/cm² and 27.9%, which is Shockley and Queisser's limit. Defects, reflection and transport are left out.

| Thickness (nm) | J (mA/cm²) | Share of the light above the gap (%) | V (V) | Fill factor | Efficiency (%) |
| --- | --- | --- | --- | --- | --- |
| 50 | 2.03 | 10 | 1.416 | 0.910 | 2.6 |
| 100 | 3.27 | 16 | 1.429 | 0.911 | 4.3 |
| 200 | 4.73 | 23 | 1.438 | 0.911 | 6.2 |
| 500 | 6.78 | 33 | 1.447 | 0.912 | 8.9 |
| 1000 | 8.35 | 40 | 1.453 | 0.912 | 11.1 |
| 2000 | 9.77 | 47 | 1.457 | 0.912 | 13.0 |
| 5000 | 11.46 | 55 | 1.461 | 0.912 | 15.3 |

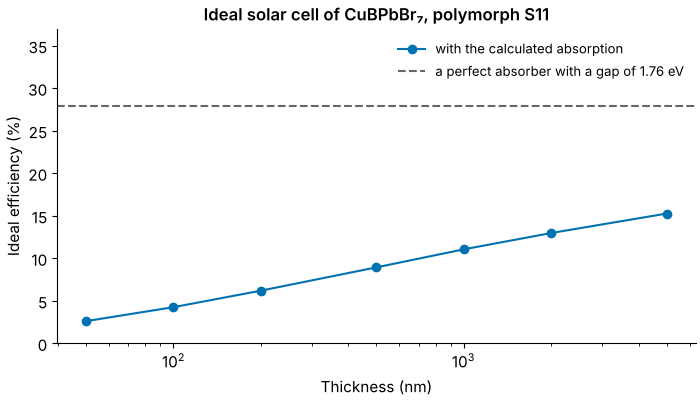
An ideal solar cell's efficiency against the film's thickness, with two passes of the light and a perfect absorber's dark current.

#### Error bars

Each value was found again from the coarser mesh's spectrum, and with the gap raised by its own error bar. Its error bar is the root of the sum of the two changes' squares. That covers the sampling of the Brillouin zone alone. The last column has each value with r²SCAN+rVV10+U's own gap, and so shows how much it hangs on the functional. Neither covers excitons, local fields or the lattice's motion.

|  | Finer mesh | Coarser mesh | Gap raised by its error bar | ± | With no shift |
| --- | --- | --- | --- | --- | --- |
| Mean electronic permittivity after the shift | 4.022 | 4.022 | 4.020 | 0.002 | 4.365 |
| Least principal permittivity | 3.699 | 3.697 | 3.697 | 0.002 | 3.975 |
| Greatest principal permittivity | 4.325 | 4.329 | 4.323 | 0.005 | 4.740 |
| Mean index at 1064 nm | 2.0305 | 2.0308 | 2.0300 | 0.0006 | – |
| Birefringence at 1064 nm without local fields | 0.1707 | 0.1721 | 0.1705 | 0.0014 | – |
| Energy at which absorption first reaches 1 per µm (eV) | 2.567 | 2.530 | 2.571 | 0.037 | 1.947 |
| Absorption 0.5 eV above the least direct gap (1/µm) | 0.74 | 0.69 | 0.74 | 0.06 | 0.52 |
| Absorption 1 eV above the least direct gap (1/µm) | 5.92 | 6.17 | 5.94 | 0.24 | 4.43 |
| Ideal solar efficiency of a 500 nm film (%) | 8.94 | 8.94 | 8.90 | 0.04 | 13.01 |
| Ideal solar efficiency of a 2 µm film (%) | 12.98 | 13.10 | 12.92 | 0.14 | 17.71 |
| Solar limit of a perfect absorber with the same gap (%) | 27.89 | 27.89 | 27.80 | 0.09 | 31.88 |
| Reflectance at 589 nm (%) | 12.78 | 12.79 | 12.77 | 0.02 | 15.75 |

The error bar of HSE06's gaps is the 0.0043 eV between its two meshes, and covers the mesh alone.

#### Limits

The least gap is 0.20 eV under the least direct one, and absorption between the two, which needs a phonon, a turned spin or both, is left out.

HSE06's own direct gap is as low as 1.90 eV at its few points, so the single shift's 1.97 eV is too high.

The shift rests on HSE06. Another hybrid can give another gap, which the error bars don't cover.

Local fields differ between the axes, so they can change the birefringence by far more than its error bar here. A self-consistent response to a field includes them, and this spectrum doesn't.

Gaussians at a few k-points give the absorption just above the edge as separate bumps, and what they spill under the least direct gap is cut from ε₂ but kept in ε₁. So the onset and any thin film's efficiency are rough.

Transitions within an open shell (d–d or f–f), which are weak but can set a crystal's colour, aren't described by independent electrons. Nor are the multiplets and the pull of a hole left in such a shell, so an edge that starts on one is rough.



Further known sources of error: the limited number of empty bands.

## Carrier masses of CuBPbBr7 (S11)

The bands are VASP's, in r²SCAN, with a Hubbard U where the polymorph has one.

The values are those of state S11, which stands for the polymorph.

### The bands

The cell, in Å, is the one relaxed in r²SCAN+rVV10, with 20 atoms. Tensors below are in its Cartesian frame, directions in square brackets are the nearest short multiples of its vectors, within 8°, and k-points are fractions of its reciprocal vectors.

```
    4.2096    -0.0153    -0.0185
    0.6952     6.0830     0.0011
    0.0911     1.5234    23.6550
```

The density was found in r²SCAN+U without spin–orbit coupling, in VASP, with plane waves to 500 eV on a 6×4×2 mesh. rVV10, which serves the forces, is left out. U − J is 3.1 eV on Cu d, as fixed by matching HSE06's moment in this compound. The moments were started parallel, as in the lowest of the calculated orders that fit this cell, and the cell ended with 2.0 μB. That state is kept at every temperature. That parts the two spins' edges by 140 meV for holes and over 1.2 eV for electrons. Once heat disorders the moments both spins would count alike, which can double a band's effective density of states and add up to (k/e) ln 2 to the size of its Seebeck coefficient.

VASP printed these iterations, with the energy, its change and the residuals:

```
       N       E                     dE             d eps       ncg     rms          rms(c)
DAV:   1     0.262362090112E+04    0.26236E+04   -0.75964E+04 14528   0.171E+03
DAV:   2     0.252256542254E+03   -0.23714E+04   -0.22255E+04 14884   0.667E+02
DAV:   3    -0.300428997621E+03   -0.55269E+03   -0.52010E+03 21648   0.422E+02
DAV:   4    -0.379338434534E+03   -0.78909E+02   -0.76562E+02 24176   0.189E+02
DAV:   5    -0.383957592448E+03   -0.46192E+01   -0.45277E+01 23320   0.645E+01
DAV:   6    -0.384329132431E+03   -0.37154E+00   -0.36669E+00 22864   0.148E+01    0.133E+01
DAV:   7    -0.345407875301E+03    0.38921E+02   -0.27532E+01 19208   0.105E+02    0.756E+00
DAV:   8    -0.345166760468E+03    0.24111E+00   -0.24158E+00 23040   0.145E+01    0.558E+00
DAV:   9    -0.344971625218E+03    0.19514E+00   -0.13265E+00 20440   0.125E+01    0.283E+00
DAV:  10    -0.345086183910E+03   -0.11456E+00   -0.70388E-01 22968   0.157E+01    0.123E+00
DAV:  11    -0.345103394163E+03   -0.17210E-01   -0.10844E-01 21784   0.278E+00    0.103E+00
DAV:  12    -0.345097682469E+03    0.57117E-02   -0.72098E-02 20400   0.737E+00    0.394E-01
DAV:  13    -0.345101207479E+03   -0.35250E-02   -0.24426E-02 21536   0.224E+00    0.223E-01
DAV:  14    -0.345101123343E+03    0.84136E-04   -0.67676E-03 21088   0.191E+00    0.970E-02
DAV:  15    -0.345101090805E+03    0.32538E-04   -0.10042E-03 19832   0.270E-01    0.475E-02
DAV:  16    -0.345101013398E+03    0.77406E-04   -0.33558E-04 16736   0.149E-01    0.229E-02
DAV:  17    -0.345100992724E+03    0.20674E-04   -0.55442E-05  9928   0.119E-01    0.128E-02
DAV:  18    -0.345100964556E+03    0.28167E-04   -0.53520E-05  9600   0.146E-01    0.820E-03
DAV:  19    -0.345100962145E+03    0.24118E-05   -0.10976E-04 10552   0.108E-01    0.514E-03
DAV:  20    -0.345100961436E+03    0.70841E-06   -0.61344E-05  9056   0.876E-02    0.409E-03
DAV:  21    -0.345100963142E+03   -0.17057E-05   -0.31690E-05  8520   0.745E-02
   1 F= -.34510096E+03 E0= -.34510096E+03  d E =-.164782E-31  mag=     2.0000
```

Transport needs the bands' slopes within a few kT of each edge, which a uniform mesh smooths over where a valley is narrow. So the levels were found on a 10×8×2 mesh, and its spacing was then halved, up to three times, wherever a band bends sharply near an edge. That gave 342 distinct k-points, 84 of them on the uniform mesh. 29 valence and 2 conduction levels come within 1.2 eV of the edges, and BoltzTraP2 fitted each by a Fourier series that reaches 90 Å in real space. The density, the levels and the fit took 11002 s on 16 CPUs (Intel Xeon @ 2.80GHz).

These are the levels in eV that VASP returned at the 160 k-points that come nearest to either edge, with the nearest first. V1 is the highest valence level and C1 the lowest conduction level.

| k | V3 | V2 | V1 | C1 | C2 |
| --- | --- | --- | --- | --- | --- |
| (0.4, −0.125, 0) | −0.7504 | −0.7173 | −0.7008 | 0.8983 | 0.9288 |
| (0.4, −0.125, 0.5) | −0.7745 | −0.7207 | −0.6938 | 0.8984 | 0.9288 |
| (0, 0, 0) | −0.2859 | −0.2799 | −0.1456 | 1.2221 | 1.4955 |
| (0, 0, 0.5) | −0.2862 | −0.2852 | −0.1456 | 1.2221 | 1.4955 |
| (0, 0, 0.25) | −0.2856 | −0.2829 | −0.1456 | 1.2221 | 1.4955 |
| (0.35, −0.188, 0.25) | −0.7206 | −0.6560 | −0.6550 | 0.8992 | 0.9407 |
| (0.35, −0.188, 0) | −0.7244 | −0.6539 | −0.6469 | 0.8993 | 0.9408 |
| (0.35, −0.188, 0.5) | −0.7415 | −0.6602 | −0.6426 | 0.8993 | 0.9408 |
| (0.35, −0.188, −0.25) | −0.7422 | −0.6578 | −0.6367 | 0.8993 | 0.9409 |
| (0.05, 0.062, 0) | −0.2943 | −0.2879 | −0.1482 | 1.2236 | 1.4931 |
| (0.05, 0.062, 0.25) | −0.2939 | −0.2906 | −0.1482 | 1.2236 | 1.4931 |
| (0.05, 0.062, 0.5) | −0.2943 | −0.2931 | −0.1482 | 1.2236 | 1.4931 |
| (0.05, 0.062, −0.25) | −0.2934 | −0.2912 | −0.1482 | 1.2236 | 1.4931 |
| (0.15, −0.375, 0.5) | −0.4810 | −0.3819 | −0.3809 | 0.9016 | 0.9362 |
| (0.15, −0.375, 0) | −0.4812 | −0.3822 | −0.3819 | 0.9017 | 0.9362 |
| (0.15, −0.375, 0.25) | −0.4813 | −0.3820 | −0.3814 | 0.9017 | 0.9362 |
| (0.15, −0.375, −0.25) | −0.4808 | −0.3821 | −0.3815 | 0.9017 | 0.9362 |
| (0.45, −0.062, 0) | −0.7617 | −0.7596 | −0.7487 | 0.9018 | 0.9186 |
| (0.45, −0.062, 0.25) | −0.7823 | −0.7565 | −0.7437 | 0.9018 | 0.9186 |
| (0.45, −0.062, −0.25) | −0.7717 | −0.7616 | −0.7300 | 0.9019 | 0.9187 |
| (0.45, −0.062, 0.5) | −0.7847 | −0.7583 | −0.7297 | 0.9020 | 0.9187 |
| (0.1, −0.438, 0.25) | −0.4426 | −0.3546 | −0.3540 | 0.9021 | 0.9376 |
| (0.1, −0.438, 0.5) | −0.4425 | −0.3546 | −0.3540 | 0.9021 | 0.9376 |
| (0.1, −0.438, −0.25) | −0.4420 | −0.3546 | −0.3546 | 0.9021 | 0.9376 |
| (0.1, −0.438, 0) | −0.4423 | −0.3546 | −0.3546 | 0.9022 | 0.9376 |
| (0.2, −0.312, 0) | −0.5780 | −0.4313 | −0.4303 | 0.9023 | 0.9357 |
| (0.2, −0.312, 0.25) | −0.5790 | −0.4313 | −0.4304 | 0.9023 | 0.9357 |
| (0.2, −0.312, 0.5) | −0.5785 | −0.4309 | −0.4293 | 0.9023 | 0.9357 |
| (0.2, −0.312, −0.25) | −0.5779 | −0.4309 | −0.4292 | 0.9023 | 0.9358 |
| (0.25, −0.25, 0.25) | −0.6954 | −0.5075 | −0.5059 | 0.9025 | 0.9325 |
| (0.25, −0.25, 0.5) | −0.6957 | −0.5074 | −0.5036 | 0.9025 | 0.9326 |
| (0.25, −0.25, −0.25) | −0.6933 | −0.5066 | −0.5023 | 0.9025 | 0.9327 |
| (0.25, −0.25, 0) | −0.6906 | −0.5066 | −0.5046 | 0.9026 | 0.9326 |
| (0, 0.5, 0) | −0.4508 | −0.3621 | −0.3619 | 0.9027 | 0.9227 |
| (0, 0.5, 0.5) | −0.4521 | −0.3621 | −0.3615 | 0.9027 | 0.9227 |
| (0, 0.5, 0.25) | −0.4516 | −0.3620 | −0.3618 | 0.9027 | 0.9227 |
| (0.3, −0.188, 0.25) | −0.7228 | −0.5943 | −0.5922 | 0.9031 | 0.9258 |
| (0.3, −0.188, 0.5) | −0.7358 | −0.5963 | −0.5874 | 0.9031 | 0.9259 |
| (0.3, −0.188, 0) | −0.7215 | −0.5932 | −0.5883 | 0.9032 | 0.9259 |
| (0.3, −0.188, −0.25) | −0.7327 | −0.5951 | −0.5839 | 0.9032 | 0.9260 |
| (0.05, −0.438, 0.5) | −0.4509 | −0.3682 | −0.3675 | 0.9034 | 0.9228 |
| (0.05, −0.438, 0) | −0.4498 | −0.3682 | −0.3681 | 0.9035 | 0.9228 |
| (0.05, −0.438, 0.25) | −0.4504 | −0.3681 | −0.3680 | 0.9035 | 0.9228 |
| (0.05, −0.438, −0.25) | −0.4505 | −0.3682 | −0.3677 | 0.9035 | 0.9228 |
| (0.3, −0.25, 0) | −0.6886 | −0.5727 | −0.5714 | 0.9038 | 0.9537 |
| (0.3, −0.25, 0.5) | −0.6974 | −0.5749 | −0.5679 | 0.9038 | 0.9538 |
| (0.3, −0.25, 0.25) | −0.6910 | −0.5747 | −0.5732 | 0.9038 | 0.9537 |
| (0.3, −0.25, −0.25) | −0.6951 | −0.5729 | −0.5662 | 0.9038 | 0.9538 |
| (0.05, 0.5, 0.25) | −0.4510 | −0.3481 | −0.3475 | 0.9055 | 0.9402 |
| (0.05, 0.5, 0.5) | −0.4508 | −0.3482 | −0.3478 | 0.9055 | 0.9402 |
| (0.05, 0.5, −0.25) | −0.4500 | −0.3483 | −0.3481 | 0.9055 | 0.9402 |
| (0.05, 0.5, 0) | −0.4504 | −0.3480 | −0.3480 | 0.9056 | 0.9402 |
| (0.35, −0.125, 0.25) | −0.7456 | −0.6702 | −0.6676 | 0.9063 | 0.9190 |
| (0.35, −0.125, 0.5) | −0.7652 | −0.6740 | −0.6584 | 0.9063 | 0.9191 |
| (0.1, −0.375, 0.5) | −0.4626 | −0.3881 | −0.3870 | 0.9064 | 0.9237 |
| (0.1, −0.375, 0.25) | −0.4625 | −0.3881 | −0.3876 | 0.9064 | 0.9237 |
| (0.1, −0.375, −0.25) | −0.4621 | −0.3880 | −0.3874 | 0.9064 | 0.9237 |
| (0.35, −0.125, 0) | −0.7459 | −0.6708 | −0.6591 | 0.9064 | 0.9191 |
| (0.35, −0.125, −0.25) | −0.7606 | −0.6746 | −0.6514 | 0.9064 | 0.9192 |
| (0.1, −0.375, 0) | −0.4619 | −0.3880 | −0.3880 | 0.9065 | 0.9236 |
| (0.5, 0, 0) | −0.7975 | −0.7738 | −0.7600 | 0.9070 | 0.9114 |
| (0.5, 0, 0.25) | −0.7794 | −0.7728 | −0.7559 | 0.9071 | 0.9115 |
| (0.5, 0, 0.5) | −0.7728 | −0.7718 | −0.7509 | 0.9072 | 0.9116 |
| (0.5, 0.062, 0) | −0.7736 | −0.7727 | −0.7470 | 0.9091 | 0.9387 |
| (0.1, 0.125, 0) | −0.3187 | −0.3110 | −0.1563 | 1.2276 | 1.4861 |
| (0.1, 0.125, 0.5) | −0.3187 | −0.3171 | −0.1563 | 1.2276 | 1.4861 |
| (0.1, 0.125, 0.25) | −0.3190 | −0.3140 | −0.1563 | 1.2276 | 1.4861 |
| (0.1, 0.125, −0.25) | −0.3168 | −0.3152 | −0.1563 | 1.2276 | 1.4861 |
| (0.5, 0.062, 0.25) | −0.7719 | −0.7613 | −0.7428 | 0.9092 | 0.9389 |
| (0.5, 0.062, −0.25) | −0.7873 | −0.7720 | −0.7398 | 0.9093 | 0.9388 |
| (0.5, 0.062, 0.5) | −0.7712 | −0.7704 | −0.7354 | 0.9094 | 0.9389 |
| (0.25, −0.312, 0.5) | −0.6318 | −0.4785 | −0.4762 | 0.9097 | 0.9640 |
| (0.25, −0.312, 0) | −0.6271 | −0.4789 | −0.4783 | 0.9098 | 0.9640 |
| (0.25, −0.312, 0.25) | −0.6319 | −0.4790 | −0.4783 | 0.9098 | 0.9639 |
| (0.25, −0.312, −0.25) | −0.6274 | −0.4784 | −0.4763 | 0.9098 | 0.9641 |
| (0.45, 0, 0) | −0.7821 | −0.7655 | −0.7472 | 0.9106 | 0.9252 |
| (0.45, 0, 0.25) | −0.7829 | −0.7629 | −0.7477 | 0.9106 | 0.9253 |
| (0.45, 0, 0.5) | −0.7667 | −0.7647 | −0.7427 | 0.9108 | 0.9254 |
| (0.45, 0, −0.25) | −0.7675 | −0.7669 | −0.7422 | 0.9108 | 0.9253 |
| (0, 0.438, −0.25) | −0.4680 | −0.3596 | −0.3593 | 0.9115 | 0.9425 |
| (0, 0.438, 0) | −0.4686 | −0.3593 | −0.3590 | 0.9116 | 0.9425 |
| (0, 0.438, 0.25) | −0.4691 | −0.3595 | −0.3586 | 0.9116 | 0.9425 |
| (0, 0.438, 0.5) | −0.4688 | −0.3595 | −0.3592 | 0.9116 | 0.9425 |
| (0.15, −0.312, 0) | −0.5250 | −0.4108 | −0.4102 | 0.9117 | 0.9264 |
| (0.15, −0.312, 0.25) | −0.5256 | −0.4109 | −0.4101 | 0.9117 | 0.9264 |
| (0.15, −0.312, 0.5) | −0.5252 | −0.4107 | −0.4095 | 0.9117 | 0.9264 |
| (0.15, −0.312, −0.25) | −0.5246 | −0.4106 | −0.4096 | 0.9117 | 0.9264 |
| (0.15, 0.125, 0) | −0.3437 | −0.3380 | −0.1597 | 1.2283 | 1.4818 |
| (0.15, 0.125, 0.25) | −0.3456 | −0.3407 | −0.1597 | 1.2283 | 1.4818 |
| (0.15, 0.125, 0.5) | −0.3447 | −0.3435 | −0.1597 | 1.2283 | 1.4818 |
| (0.15, 0.125, −0.25) | −0.3416 | −0.3416 | −0.1597 | 1.2283 | 1.4818 |
| (0.1, 0.062, 0.25) | −0.3107 | −0.3080 | −0.1621 | 1.2209 | 1.4807 |
| (0.1, 0.062, 0) | −0.3110 | −0.3056 | −0.1622 | 1.2209 | 1.4807 |
| (0.1, 0.062, 0.5) | −0.3105 | −0.3090 | −0.1622 | 1.2209 | 1.4807 |
| (0.1, 0.062, −0.25) | −0.3093 | −0.3079 | −0.1622 | 1.2209 | 1.4807 |
| (0.2, −0.375, 0.5) | −0.5186 | −0.3969 | −0.3957 | 0.9153 | 0.9693 |
| (0.2, −0.375, 0.25) | −0.5194 | −0.3968 | −0.3964 | 0.9153 | 0.9693 |
| (0.2, −0.375, −0.25) | −0.5179 | −0.3972 | −0.3963 | 0.9153 | 0.9693 |
| (0.2, 0.188, 0) | −0.3809 | −0.3763 | −0.1625 | 1.2363 | 1.4791 |
| (0.2, 0.188, 0.25) | −0.3843 | −0.3758 | −0.1625 | 1.2363 | 1.4791 |
| (0.2, 0.188, 0.5) | −0.3854 | −0.3826 | −0.1625 | 1.2363 | 1.4791 |
| (0.2, 0.188, −0.25) | −0.3838 | −0.3818 | −0.1625 | 1.2363 | 1.4791 |
| (0.2, −0.375, 0) | −0.5189 | −0.3971 | −0.3970 | 0.9154 | 0.9693 |
| (0.2, −0.25, 0) | −0.6279 | −0.4536 | −0.4519 | 0.9173 | 0.9297 |
| (0.2, −0.25, 0.5) | −0.6276 | −0.4537 | −0.4517 | 0.9173 | 0.9296 |
| (0.2, −0.25, 0.25) | −0.6278 | −0.4539 | −0.4526 | 0.9173 | 0.9296 |
| (0.2, −0.25, −0.25) | −0.6278 | −0.4534 | −0.4510 | 0.9174 | 0.9297 |
| (0.05, −0.375, 0.25) | −0.4749 | −0.3842 | −0.3840 | 0.9190 | 0.9450 |
| (0.05, −0.375, 0) | −0.4753 | −0.3840 | −0.3836 | 0.9191 | 0.9450 |
| (0.15, −0.438, 0.5) | −0.4509 | −0.3432 | −0.3425 | 0.9207 | 0.9729 |
| (0.15, −0.438, 0) | −0.4517 | −0.3431 | −0.3430 | 0.9208 | 0.9728 |
| (0.15, −0.438, 0.25) | −0.4516 | −0.3430 | −0.3424 | 0.9208 | 0.9728 |
| (0.15, −0.438, −0.25) | −0.4512 | −0.3433 | −0.3431 | 0.9208 | 0.9729 |
| (0.25, 0.25, 0) | −0.4062 | −0.4059 | −0.1694 | 1.2435 | 1.4736 |
| (0.25, 0.25, 0.25) | −0.4053 | −0.3981 | −0.1694 | 1.2436 | 1.4736 |
| (0.25, 0.25, 0.5) | −0.4084 | −0.3987 | −0.1694 | 1.2435 | 1.4736 |
| (0.25, 0.25, −0.25) | −0.4091 | −0.4074 | −0.1694 | 1.2435 | 1.4736 |
| (0.25, −0.188, 0.25) | −0.7065 | −0.5255 | −0.5234 | 0.9223 | 0.9308 |
| (0.25, −0.188, 0.5) | −0.7176 | −0.5261 | −0.5217 | 0.9223 | 0.9308 |
| (0.25, −0.188, 0) | −0.7052 | −0.5249 | −0.5212 | 0.9224 | 0.9309 |
| (0.25, −0.188, −0.25) | −0.7140 | −0.5255 | −0.5195 | 0.9224 | 0.9309 |
| (0.15, 0.188, 0) | −0.3542 | −0.3452 | −0.1696 | 1.2326 | 1.4753 |
| (0.15, 0.188, 0.25) | −0.3569 | −0.3471 | −0.1696 | 1.2326 | 1.4753 |
| (0.15, 0.188, 0.5) | −0.3552 | −0.3551 | −0.1696 | 1.2326 | 1.4753 |
| (0.15, 0.188, −0.25) | −0.3527 | −0.3525 | −0.1696 | 1.2326 | 1.4753 |
| (0.05, 0, 0.25) | −0.2920 | −0.2900 | −0.1698 | 1.2156 | 1.4752 |
| (0.05, 0, 0.5) | −0.2927 | −0.2916 | −0.1698 | 1.2156 | 1.4752 |
| (0.05, 0, 0) | −0.2930 | −0.2876 | −0.1699 | 1.2156 | 1.4752 |
| (0.05, 0, −0.25) | −0.2926 | −0.2901 | −0.1699 | 1.2156 | 1.4752 |
| (0.35, −0.25, 0) | −0.6792 | −0.6322 | −0.6307 | 0.9262 | 0.9864 |
| (0.35, −0.25, 0.25) | −0.6779 | −0.6369 | −0.6356 | 0.9262 | 0.9864 |
| (0.35, −0.25, 0.5) | −0.6900 | −0.6371 | −0.6225 | 0.9262 | 0.9865 |
| (0.35, −0.25, −0.25) | −0.6904 | −0.6325 | −0.6190 | 0.9262 | 0.9865 |
| (0.3, −0.125, 0.5) | −0.7421 | −0.6105 | −0.6019 | 0.9270 | 0.9326 |
| (0.3, −0.125, 0.25) | −0.7292 | −0.6087 | −0.6052 | 0.9270 | 0.9326 |
| (0.3, −0.125, 0) | −0.7274 | −0.6090 | −0.6002 | 0.9271 | 0.9326 |
| (0.3, −0.125, −0.25) | −0.7375 | −0.6109 | −0.5972 | 0.9271 | 0.9326 |
| (0.1, 0.5, 0) | −0.4464 | −0.3223 | −0.3222 | 0.9281 | 0.9776 |
| (0.1, 0.5, 0.5) | −0.4451 | −0.3225 | −0.3223 | 0.9281 | 0.9776 |
| (0.1, 0.5, 0.25) | −0.4461 | −0.3224 | −0.3218 | 0.9281 | 0.9776 |
| (0.1, 0.5, −0.25) | −0.4455 | −0.3227 | −0.3224 | 0.9281 | 0.9776 |
| (0.1, −0.312, 0) | −0.4961 | −0.4066 | −0.4062 | 0.9283 | 0.9492 |
| (0.1, −0.312, 0.25) | −0.4967 | −0.4068 | −0.4065 | 0.9283 | 0.9492 |
| (0.35, −0.062, 0.25) | −0.7459 | −0.6842 | −0.6773 | 0.9297 | 0.9410 |
| (0.35, −0.062, 0) | −0.7387 | −0.6860 | −0.6695 | 0.9298 | 0.9410 |
| (0.35, −0.062, 0.5) | −0.7567 | −0.6864 | −0.6711 | 0.9298 | 0.9410 |
| (0.35, −0.062, −0.25) | −0.7455 | −0.6883 | −0.6643 | 0.9299 | 0.9411 |
| (0.3, 0.312, 0) | −0.4135 | −0.4118 | −0.1792 | 1.2496 | 1.4660 |
| (0.3, 0.312, 0.25) | −0.4094 | −0.4067 | −0.1792 | 1.2496 | 1.4660 |
| (0.3, 0.312, 0.5) | −0.4097 | −0.4023 | −0.1792 | 1.2496 | 1.4660 |
| (0.3, 0.312, −0.25) | −0.4121 | −0.4072 | −0.1792 | 1.2496 | 1.4660 |
| (0.4, 0, 0) | −0.7501 | −0.7417 | −0.7167 | 0.9333 | 0.9545 |
| (0.4, 0, 0.5) | −0.7500 | −0.7420 | −0.7168 | 0.9333 | 0.9546 |
| (0, 0.062, 0.5) | −0.2925 | −0.2914 | −0.1825 | 1.2133 | 1.4651 |
| (0, 0.062, −0.25) | −0.2912 | −0.2893 | −0.1825 | 1.2133 | 1.4651 |
| (0, 0.062, 0.25) | −0.2923 | −0.2890 | −0.1826 | 1.2133 | 1.4651 |
| (0, 0.062, 0) | −0.2921 | −0.2861 | −0.1827 | 1.2133 | 1.4651 |
| (0.05, 0.438, 0) | −0.4734 | −0.3335 | −0.3330 | 0.9386 | 0.9825 |
| (0.05, 0.438, 0.5) | −0.4712 | −0.3338 | −0.3337 | 0.9386 | 0.9825 |
| (0.05, 0.438, −0.25) | −0.4720 | −0.3338 | −0.3335 | 0.9386 | 0.9826 |

BoltzTraP2 returned −0.1452 eV for the valence band's top and 0.8980 eV for the conduction band's bottom. Their difference is a gap of 1.043 eV, against 0.453 eV in the run that relaxed the cell, which had rVV10 and other settings, and no Hubbard term. The gap is left as it is, with no hybrid's correction.

A series can swing between its points, so 40 further k-points beside the edges were calculated and kept out of the fit:

| k | V1 calculated | V1 fitted | C1 calculated | C1 fitted |
| --- | --- | --- | --- | --- |
| (−0.003, 0.005, 0.035) | −0.1463 | −0.1462 | 1.2220 | 1.2219 |
| (0.016, −0.014, 0.026) | −0.1541 | −0.1535 | 1.2198 | 1.2198 |
| (0.01, 0.035, −0.096) | −0.1520 | −0.1511 | 1.2209 | 1.2210 |
| (0.041, −0.028, −0.176) | −0.1910 | −0.1883 | 1.2097 | 1.2098 |
| (−0.003, 0.005, −0.464) | −0.1462 | −0.1462 | 1.2220 | 1.2219 |
| (0.016, −0.014, −0.474) | −0.1541 | −0.1535 | 1.2198 | 1.2198 |
| (0.01, 0.035, 0.404) | −0.1520 | −0.1511 | 1.2209 | 1.2209 |
| (0.041, −0.028, 0.324) | −0.1908 | −0.1882 | 1.2097 | 1.2098 |
| (−0.003, −0.495, 0.035) | −0.3617 | −0.3617 | 0.9028 | 0.9028 |
| (0.016, 0.486, 0.026) | −0.3584 | −0.3584 | 0.9036 | 0.9038 |
| (0.01, −0.465, −0.096) | −0.3626 | −0.3622 | 0.9041 | 0.9040 |
| (0.041, 0.472, −0.176) | −0.3445 | −0.3448 | 0.9122 | 0.9118 |
| (−0.003, −0.495, −0.464) | −0.3613 | −0.3613 | 0.9027 | 0.9028 |
| (0.016, 0.486, −0.474) | −0.3581 | −0.3582 | 0.9035 | 0.9038 |
| (0.01, −0.465, 0.404) | −0.3625 | −0.3622 | 0.9041 | 0.9040 |
| (0.041, 0.472, 0.324) | −0.3440 | −0.3446 | 0.9122 | 0.9117 |
| (0.097, 0.13, 0.035) | −0.1609 | −0.1606 | 1.2268 | 1.2268 |
| (0.116, 0.111, 0.026) | −0.1511 | −0.1513 | 1.2281 | 1.2281 |
| (0.11, 0.16, −0.096) | −0.1764 | −0.1756 | 1.2261 | 1.2264 |
| (0.141, 0.097, −0.176) | −0.1706 | −0.1707 | 1.2223 | 1.2222 |
| (0.097, 0.13, −0.464) | −0.1608 | −0.1606 | 1.2268 | 1.2268 |
| (0.116, 0.111, −0.474) | −0.1511 | −0.1514 | 1.2282 | 1.2281 |
| (0.11, 0.16, 0.404) | −0.1763 | −0.1754 | 1.2261 | 1.2263 |
| (0.141, 0.097, 0.324) | −0.1706 | −0.1706 | 1.2223 | 1.2222 |
| (0.197, 0.255, 0.035) | −0.1955 | −0.1964 | 1.2353 | 1.2353 |
| (0.216, 0.236, 0.026) | −0.1688 | −0.1677 | 1.2409 | 1.2410 |
| (0.21, 0.285, −0.096) | −0.2191 | −0.2255 | 1.2327 | 1.2324 |
| (0.241, 0.222, −0.176) | −0.1705 | −0.1702 | 1.2395 | 1.2396 |
| (0.297, −0.245, 0.035) | −0.5701 | −0.5698 | 0.9020 | 0.9020 |
| (0.316, −0.264, 0.026) | −0.5874 | −0.5872 | 0.9152 | 0.9153 |
| (0.31, −0.215, −0.096) | −0.5917 | −0.5918 | 0.8993 | 0.8993 |
| (0.341, −0.278, −0.176) | −0.6035 | −0.6036 | 0.9425 | 0.9439 |
| (0.397, −0.12, 0.035) | −0.7036 | −0.7025 | 0.8985 | 0.8980 |
| (0.416, −0.139, 0.026) | −0.7069 | −0.7035 | 0.9026 | 0.9038 |
| (0.41, −0.09, −0.096) | −0.7091 | −0.7137 | 0.9015 | 0.8989 |
| (0.441, −0.153, −0.176) | −0.6887 | −0.6936 | 0.9205 | 0.9236 |
| (0.397, −0.12, −0.464) | −0.6917 | −0.6925 | 0.8986 | 0.8981 |
| (0.416, −0.139, −0.474) | −0.6935 | −0.6929 | 0.9027 | 0.9040 |
| (0.41, −0.09, 0.404) | −0.7144 | −0.7142 | 0.9015 | 0.8989 |
| (0.441, −0.153, 0.324) | −0.7047 | −0.6977 | 0.9205 | 0.9237 |

Over all the bands, weighted by how near each level is to its edge, the root mean square miss is 1.4 meV. The series doesn't overshoot the calculated edges.

### Valleys and band edges

A valley is a minimum of a band's distance from the gap. Minima with a barrier of under 15 meV between them count as one valley, which is placed at a point of symmetry if it holds one, and its depth is that of its lowest point. These lie within 0.3 eV of their edge. Copies are those that symmetry makes, less any that are joined in that way, and more copies or bands hold more carriers at the same energy. Each band here holds one electron to a cell, since the two spins are counted apart.

| Carriers | k | Depth (eV) | Copies | Bands |
| --- | --- | --- | --- | --- |
| holes | (0, 0, 0) | 0.000 | 1 | 1 |
| holes | (0, 0, 0) | 0.134 | 1 | 1 |
| holes | (0, 0, 0.5) | 0.140 | 1 | 1 |
| holes | (0.155, 0.45, −0.083) | 0.152 | 2 | 1 |
| holes | (−0.131, −0.45, −0.125) | 0.156 | 2 | 1 |
| holes | (−0.155, −0.267, −0.208) | 0.247 | 2 | 1 |
| electrons | (0, 0.5, 0) | 0.000 | 1 | 1 |
| electrons | (0.5, 0, 0) | 0.013 | 1 | 1 |

The highest valence band is 0.61 eV wide among the calculated points, and the lowest conduction band 0.37 eV.

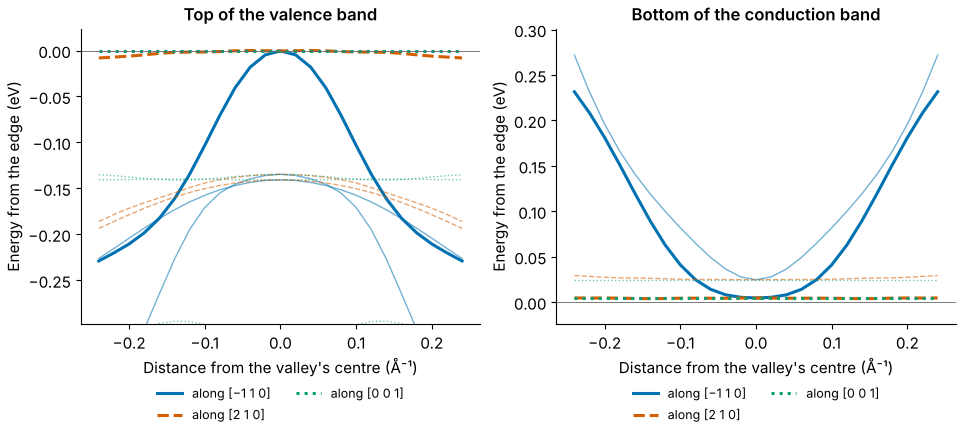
The interpolated bands of CuBPbBr7 (S11) near each edge, in r²SCAN+U, along the three principal axes of that side's conductivity. Thick lines are the band at the edge, and thin ones any of the next three that come into view. The two panels have their own scales.

The band at the holes' edge, in eV from that edge, through k = (0, 0, 0):

| Distance (Å⁻¹) | Along [−1 1 0] | Along [2 1 0] | Along [0 0 1] |
| --- | --- | --- | --- |
| −0.24 | −0.2290 | −0.0081 | −0.0004 |
| −0.22 | −0.2202 | −0.0071 | −0.0004 |
| −0.20 | −0.2105 | −0.0061 | −0.0004 |
| −0.18 | −0.1984 | −0.0047 | −0.0004 |
| −0.16 | −0.1825 | −0.0031 | −0.0004 |
| −0.14 | −0.1614 | −0.0020 | −0.0004 |
| −0.12 | −0.1346 | −0.0017 | −0.0004 |
| −0.10 | −0.1032 | −0.0016 | −0.0004 |
| −0.08 | −0.0704 | −0.0011 | −0.0004 |
| −0.06 | −0.0406 | −0.0003 | −0.0004 |
| −0.04 | −0.0181 | 0.0000 | −0.0004 |
| −0.02 | −0.0047 | −0.0002 | −0.0004 |
| 0.00 | −0.0004 | −0.0004 | −0.0004 |
| 0.02 | −0.0047 | −0.0002 | −0.0004 |
| 0.04 | −0.0181 | 0.0000 | −0.0004 |
| 0.06 | −0.0406 | −0.0003 | −0.0004 |
| 0.08 | −0.0704 | −0.0011 | −0.0004 |
| 0.10 | −0.1032 | −0.0016 | −0.0004 |
| 0.12 | −0.1346 | −0.0017 | −0.0004 |
| 0.14 | −0.1614 | −0.0020 | −0.0004 |
| 0.16 | −0.1825 | −0.0031 | −0.0004 |
| 0.18 | −0.1984 | −0.0047 | −0.0004 |
| 0.20 | −0.2105 | −0.0061 | −0.0004 |
| 0.22 | −0.2202 | −0.0071 | −0.0004 |
| 0.24 | −0.2290 | −0.0081 | −0.0004 |

Its rise is its mean move away from the gap at ±0.04 Å⁻¹, and a parabola has m/mₑ = 3.81 eV Å² × k² over that rise. These masses are the fitted series' at this one point, and the next section's average over all the warm carriers.

| Along | Rise (meV) | Mass (mₑ) |
| --- | --- | --- |
| [−1 1 0] | 17.70 | 0.34 |
| [2 1 0] | −0.40 | bends towards the gap |
| [0 0 1] | 0.00 | flat |

The band at the electrons' edge, in eV from that edge, through k = (0, 0.5, 0):

| Distance (Å⁻¹) | Along [−1 1 0] | Along [2 1 0] | Along [0 0 1] |
| --- | --- | --- | --- |
| −0.24 | 0.2316 | 0.0047 | 0.0047 |
| −0.22 | 0.2083 | 0.0046 | 0.0047 |
| −0.20 | 0.1812 | 0.0047 | 0.0047 |
| −0.18 | 0.1511 | 0.0045 | 0.0047 |
| −0.16 | 0.1198 | 0.0041 | 0.0047 |
| −0.14 | 0.0897 | 0.0039 | 0.0047 |
| −0.12 | 0.0629 | 0.0041 | 0.0047 |
| −0.10 | 0.0411 | 0.0044 | 0.0047 |
| −0.08 | 0.0248 | 0.0045 | 0.0047 |
| −0.06 | 0.0142 | 0.0044 | 0.0047 |
| −0.04 | 0.0081 | 0.0044 | 0.0047 |
| −0.02 | 0.0054 | 0.0046 | 0.0047 |
| 0.00 | 0.0047 | 0.0047 | 0.0047 |
| 0.02 | 0.0054 | 0.0046 | 0.0047 |
| 0.04 | 0.0081 | 0.0044 | 0.0047 |
| 0.06 | 0.0142 | 0.0044 | 0.0047 |
| 0.08 | 0.0248 | 0.0045 | 0.0047 |
| 0.10 | 0.0411 | 0.0044 | 0.0047 |
| 0.12 | 0.0629 | 0.0041 | 0.0047 |
| 0.14 | 0.0897 | 0.0039 | 0.0047 |
| 0.16 | 0.1198 | 0.0041 | 0.0047 |
| 0.18 | 0.1511 | 0.0045 | 0.0047 |
| 0.20 | 0.1812 | 0.0047 | 0.0047 |
| 0.22 | 0.2083 | 0.0046 | 0.0047 |
| 0.24 | 0.2316 | 0.0047 | 0.0047 |

Its rises and masses are found in the same way.

| Along | Rise (meV) | Mass (mₑ) |
| --- | --- | --- |
| [−1 1 0] | 3.40 | 1.8 |
| [2 1 0] | −0.30 | bends towards the gap |
| [0 0 1] | 0.00 | flat |

### Effective masses

The mass that counts for conduction averages over every valley and band that the carriers occupy. With one time τ between collisions, σ = ne²τ/m, so the calculated σ/τ and n give the tensor 1/m without any knowledge of τ.

For holes at 300 K, BoltzTraP2 returned these densities and conductivities, with σ/τ in 10¹⁶ S/(m s):

| Fermi level into the band (eV) | Holes per cm³ | xx | xy | xz | yy | yz | zz |
| --- | --- | --- | --- | --- | --- | --- | --- |
| −0.230 | 1.04×10¹⁶ | 0.0219 | −0.0367 | −0.0001 | 0.0646 | 0.0002 | 0.0000 |
| −0.210 | 2.26×10¹⁶ | 0.0475 | −0.0796 | −0.0003 | 0.1400 | 0.0004 | 0.0000 |
| −0.190 | 4.89×10¹⁶ | 0.1030 | −0.1724 | −0.0006 | 0.3034 | 0.0010 | 0.0000 |
| −0.170 | 1.06×10¹⁷ | 0.2233 | −0.3736 | −0.0012 | 0.6574 | 0.0021 | 0.0001 |
| −0.150 | 2.30×10¹⁷ | 0.4836 | −0.8093 | −0.0027 | 1.4239 | 0.0045 | 0.0002 |
| −0.130 | 4.97×10¹⁷ | 1.0464 | −1.7511 | −0.0058 | 3.0811 | 0.0097 | 0.0004 |
| −0.110 | 1.07×10¹⁸ | 2.2597 | −3.7816 | −0.0125 | 6.6535 | 0.0210 | 0.0008 |
| −0.090 | 2.31×10¹⁸ | 4.8586 | −8.1311 | −0.0268 | 14.3060 | 0.0452 | 0.0017 |
| −0.070 | 4.92×10¹⁸ | 10.3515 | −17.3250 | −0.0571 | 30.4817 | 0.0963 | 0.0037 |
| −0.050 | 1.03×10¹⁹ | 21.6485 | −36.2385 | −0.1194 | 63.7562 | 0.2015 | 0.0079 |
| −0.030 | 2.09×10¹⁹ | 43.6981 | −73.1689 | −0.2411 | 128.7230 | 0.4068 | 0.0165 |
| −0.010 | 4.02×10¹⁹ | 83.0305 | −139.0790 | −0.4581 | 244.6540 | 0.7730 | 0.0339 |
| +0.010 | 7.11×10¹⁹ | 144.5670 | −242.1780 | −0.7978 | 425.9860 | 1.3455 | 0.0673 |

Between those rows, the 1.0×10¹⁷ holes per cm³ of a net doping of 10¹⁷ have this σ/τ, in the same unit:

```
    0.2107    -0.3526    -0.0012
   -0.3526     0.6204     0.0020
   -0.0012     0.0020     0.0001
```

Dividing by ne²/mₑ = 0.2818, also in that unit, gives 1/m in 1/mₑ:

```
    0.748    -1.251    -0.004
   -1.251     2.201     0.007
   -0.004     0.007     0.000
```

Its principal masses are 0.34 along [−1 1 0], over 30 along [2 1 0] and over 30 along [0 0 1]. The conductivity mass of grains side by side is their harmonic mean, 1.02 mₑ. The Fermi level lies 0.172 eV from the edge, inside the gap, where one parabolic band of free electrons would hold 3.30×10¹⁶ per cm³. The density-of-states mass is therefore (1.00×10¹⁷/3.30×10¹⁶)^(2/3) = 2.09 mₑ.

With four different tenths of the k-points left out of the fit, though never the two at the edges, the conductivity mass is 1.003, 1.020, 1.016 and 1.007. Its largest change, 0.014 mₑ, is taken as the error from the sampling.

For electrons at 300 K, BoltzTraP2 returned these densities and conductivities, with σ/τ in 10¹⁶ S/(m s):

| Fermi level into the band (eV) | Electrons per cm³ | xx | xy | xz | yy | yz | zz |
| --- | --- | --- | --- | --- | --- | --- | --- |
| −0.263 | 1.21×10¹⁶ | 0.0104 | −0.0177 | −0.0001 | 0.0310 | 0.0001 | 0.0000 |
| −0.243 | 2.62×10¹⁶ | 0.0225 | −0.0383 | −0.0001 | 0.0673 | 0.0002 | 0.0000 |
| −0.223 | 5.67×10¹⁶ | 0.0487 | −0.0829 | −0.0003 | 0.1458 | 0.0005 | 0.0000 |
| −0.203 | 1.23×10¹⁷ | 0.1056 | −0.1798 | −0.0006 | 0.3160 | 0.0010 | 0.0001 |
| −0.183 | 2.66×10¹⁷ | 0.2289 | −0.3896 | −0.0012 | 0.6847 | 0.0022 | 0.0002 |
| −0.163 | 5.77×10¹⁷ | 0.4960 | −0.8441 | −0.0027 | 1.4835 | 0.0047 | 0.0005 |
| −0.143 | 1.25×10¹⁸ | 1.0739 | −1.8277 | −0.0059 | 3.2122 | 0.0101 | 0.0011 |
| −0.123 | 2.70×10¹⁸ | 2.3222 | −3.9524 | −0.0127 | 6.9462 | 0.0219 | 0.0024 |
| −0.103 | 5.82×10¹⁸ | 5.0077 | −8.5236 | −0.0273 | 14.9795 | 0.0471 | 0.0051 |
| −0.083 | 1.25×10¹⁹ | 10.7352 | −18.2747 | −0.0586 | 32.1141 | 0.1010 | 0.0109 |
| −0.063 | 2.64×10¹⁹ | 22.7313 | −38.7065 | −0.1241 | 68.0094 | 0.2140 | 0.0230 |
| −0.043 | 5.45×10¹⁹ | 46.9578 | −80.0016 | −0.2563 | 140.5260 | 0.4422 | 0.0473 |

Between those rows, the 1.0×10¹⁷ electrons per cm³ of a net doping of 10¹⁷ have this σ/τ, in the same unit:

```
    0.0860    -0.1463    -0.0005
   -0.1463     0.2571     0.0008
   -0.0005     0.0008     0.0001
```

Dividing by ne²/mₑ = 0.2818, also in that unit, gives 1/m in 1/mₑ:

```
    0.305    -0.519    -0.002
   -0.519     0.912     0.003
   -0.002     0.003     0.000
```

Its principal masses are 0.83 along [−1 1 0], over 30 along [2 1 0] and over 30 along [0 0 1]. The conductivity mass of grains side by side is their harmonic mean, 2.46 mₑ. The Fermi level lies 0.209 eV from the edge, inside the gap, where one parabolic band of free electrons would hold 7.86×10¹⁵ per cm³. The density-of-states mass is therefore (1.00×10¹⁷/7.86×10¹⁵)^(2/3) = 5.45 mₑ.

With four different tenths of the k-points left out of the fit, though never the two at the edges, the conductivity mass is 2.470, 2.455, 2.458 and 2.471. Its largest change, 0.0091 mₑ, is taken as the error from the sampling. BoltzTraP2's four fits and sums, for both carriers, took 17 s on 4 CPUs (AMD EPYC).

Hotter carriers reach further from the edge, where a band is no longer a parabola and other valleys begin:

| Carriers | T (K) | Lightest | Middle | Heaviest | Conductivity mass | Density-of-states mass |
| --- | --- | --- | --- | --- | --- | --- |
| holes | 300 | 0.342 | over 30 | over 30 | 1.02 | 2.09 |
| holes | 600 | 0.472 | 15.6 | over 30 | 1.37 | 1.91 |
| holes | 900 | 0.713 | 10.5 | over 30 | 2.00 | 2.03 |
| electrons | 300 | 0.826 | over 30 | over 30 | 2.46 | 5.45 |
| electrons | 600 | 0.866 | over 30 | over 30 | 2.59 | 3.91 |
| electrons | 900 | 0.945 | over 30 | over 30 | 2.82 | 3.18 |

### The undoped crystal

A band holds carriers as N = 2(m kT/2πħ²)^(3/2) levels at its edge would, with m the density-of-states mass above. Heat then excites nᵢ = √(N_c N_v) exp(−E_g/2kT) of each kind. The gap is 1.043 eV, as these bands have it, and is kept at its value for atoms at rest.

| T (K) | N_c (per cm³) | N_v (per cm³) | E_g/2kT | nᵢ (per cm³) | Fermi level above the valence top (eV) |
| --- | --- | --- | --- | --- | --- |
| 300 | 3.19×10²⁰ | 7.61×10¹⁹ | 20.18 | 2.69×10¹¹ | 0.503 |
| 600 | 5.49×10²⁰ | 1.88×10²⁰ | 10.09 | 1.33×10¹⁶ | 0.494 |
| 900 | 7.39×10²⁰ | 3.78×10²⁰ | 6.73 | 6.34×10¹⁷ | 0.496 |

### Limits

A mass's error bar is its largest change when a tenth of the k-points is left out of the fit. That covers the sampling alone, and not the functional or the model. Along [2 1 0] and [0 0 1] the holes' mass is over 3, so their motion that way would be by hopping, and band transport's values along it aren't to be believed. Along [2 1 0] and [0 0 1] the electrons' mass is over 3, so their motion that way would be by hopping, and band transport's values along it aren't to be believed. Spin–orbit coupling is left out of S11, though heavy elements make up much of a band edge in the run that relaxed the cell, so that side's mass is uncertain. Any open shell's filling is the one in which the run settled, and wasn't compared with others. No Boltzmann mobility is given. Moments that heat has disordered would scatter the carriers and change their bands, which this calculation leaves out. Whether the crystal can be doped is a question for its defects.

## Thermoelectric transport in CuBPbBr7 (S11)

The bands are VASP's, in r²SCAN, with a Hubbard U where the polymorph has one.

The values are those of state S11, which stands for the polymorph. The bands, and any rates of scattering, are those of the calculation of the carriers.

### From the bands alone

The Seebeck coefficient S is the mean entropy that a carrier takes with it, over its charge. It depends on how the time between collisions changes with energy, and not on its size, so with few carriers, all of one kind, the bands nearly settle it. Rigid bands are filled to each doping. Two simple models show how much it hangs on the scattering: one time for all carriers, and a rate in proportion to the density of states, as sound waves give. σ/τ is the conductivity for each second of that one time. A mean S is tr(σS)/tr σ, in which each direction counts by its conductivity, so off-diagonal terms can put it outside the three entries shown. The second model's rate can turn the sign of S, which is that model's doing and no prediction. Where heat excites about as many carriers as the doping gives, electrons and holes cancel in S, which then hangs on the gap and on the ratio of their times.

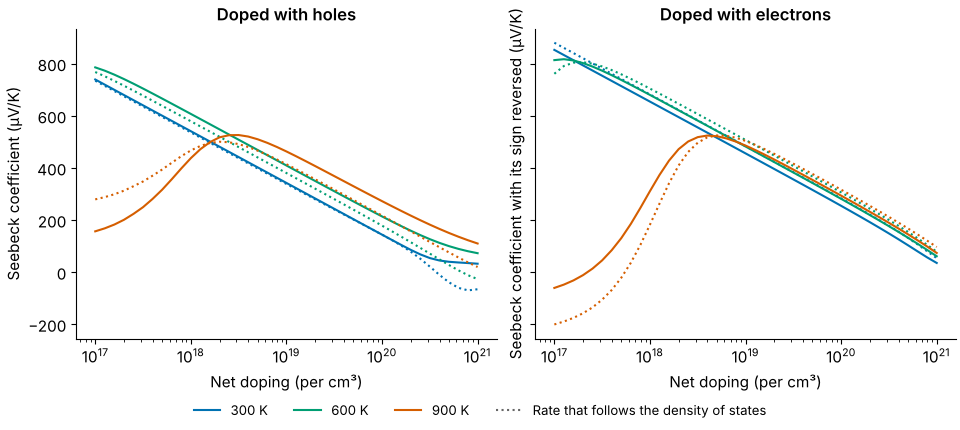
The Seebeck coefficient of CuBPbBr7 (S11) from its bands alone, for grains side by side. Solid lines give every carrier the same time between collisions, and dotted ones a rate of scattering in proportion to the density of states.

With holes, BoltzTraP2's sums give the following, with S in μV/K:

| T (K) | Net doping per cm³ | Fermi level into the band (eV) | S xx | S yy | S zz | Mean S | Mean S in the second model | σ/τ (S/(m s)) |
| --- | --- | --- | --- | --- | --- | --- | --- | --- |
| 300 | 10¹⁷ | −0.172 | +773 | +748 | +963 | +739 | +735 | 2.77×10¹⁵ |
| 300 | 3×10¹⁷ | −0.143 | +679 | +653 | +869 | +645 | +640 | 8.31×10¹⁵ |
| 300 | 10¹⁸ | −0.112 | +575 | +549 | +765 | +541 | +536 | 2.77×10¹⁶ |
| 300 | 3×10¹⁸ | −0.083 | +481 | +455 | +671 | +446 | +442 | 8.30×10¹⁶ |
| 300 | 10¹⁹ | −0.051 | +380 | +352 | +569 | +342 | +338 | 2.76×10¹⁷ |
| 300 | 3×10¹⁹ | −0.019 | +295 | +259 | +480 | +248 | +245 | 8.20×10¹⁷ |
| 300 | 10²⁰ | +0.024 | +231 | +165 | +385 | +144 | +144 | 2.63×10¹⁸ |
| 300 | 3×10²⁰ | +0.090 | +224 | +101 | +285 | +57 | +29 | 6.51×10¹⁸ |
| 300 | 10²¹ | +0.185 | +96 | +33 | +206 | +32 | −66 | 1.08×10¹⁹ |
| 600 | 10¹⁷ | −0.389 | +947 | +818 | +1107 | +786 | +768 | 2.11×10¹⁵ |
| 600 | 3×10¹⁷ | −0.333 | +859 | +739 | +1018 | +709 | +682 | 6.17×10¹⁵ |
| 600 | 10¹⁸ | −0.271 | +756 | +637 | +914 | +607 | +579 | 2.05×10¹⁶ |
| 600 | 3×10¹⁸ | −0.214 | +661 | +542 | +820 | +513 | +484 | 6.14×10¹⁶ |
| 600 | 10¹⁹ | −0.151 | +558 | +439 | +715 | +409 | +380 | 2.04×10¹⁷ |
| 600 | 3×10¹⁹ | −0.092 | +464 | +345 | +618 | +315 | +285 | 6.01×10¹⁷ |
| 600 | 10²⁰ | −0.022 | +360 | +242 | +506 | +214 | +178 | 1.89×10¹⁸ |
| 600 | 3×10²⁰ | +0.055 | +261 | +152 | +393 | +130 | +76 | 4.78×10¹⁸ |
| 600 | 10²¹ | +0.161 | +146 | +75 | +257 | +73 | −27 | 9.85×10¹⁸ |
| 900 | 10¹⁷ | −0.489 | +657 | +256 | +884 | +157 | +279 | 1.55×10¹⁶ |
| 900 | 3×10¹⁷ | −0.477 | +674 | +326 | +882 | +243 | +344 | 1.63×10¹⁶ |
| 900 | 10¹⁸ | −0.439 | +698 | +484 | +861 | +437 | +467 | 2.15×10¹⁶ |
| 900 | 3×10¹⁸ | −0.372 | +667 | +550 | +796 | +527 | +493 | 4.53×10¹⁶ |
| 900 | 10¹⁹ | −0.281 | +575 | +481 | +697 | +463 | +414 | 1.41×10¹⁷ |
| 900 | 3×10¹⁹ | −0.194 | +482 | +390 | +602 | +373 | +322 | 4.16×10¹⁷ |
| 900 | 10²⁰ | −0.097 | +377 | +288 | +495 | +273 | +217 | 1.32×10¹⁸ |
| 900 | 3×10²⁰ | +0.001 | +279 | +198 | +391 | +186 | +121 | 3.53×10¹⁸ |
| 900 | 10²¹ | +0.127 | +170 | +114 | +267 | +110 | +20 | 8.48×10¹⁸ |

With four different tenths of the k-points left out of the fit, the mean S at 300 K and 10¹⁹ holes per cm³ is +340.9, +342.2, +342.3 and +340.3.

With electrons, BoltzTraP2's sums give the following, with S in μV/K:

| T (K) | Net doping per cm³ | Fermi level into the band (eV) | S xx | S yy | S zz | Mean S | Mean S in the second model | σ/τ (S/(m s)) |
| --- | --- | --- | --- | --- | --- | --- | --- | --- |
| 300 | 10¹⁷ | −0.209 | −825 | −830 | −831 | −853 | −880 | 1.14×10¹⁵ |
| 300 | 3×10¹⁷ | −0.180 | −730 | −735 | −736 | −758 | −786 | 3.43×10¹⁵ |
| 300 | 10¹⁸ | −0.149 | −626 | −631 | −632 | −654 | −682 | 1.14×10¹⁶ |
| 300 | 3×10¹⁸ | −0.121 | −532 | −537 | −538 | −560 | −587 | 3.43×10¹⁶ |
| 300 | 10¹⁹ | −0.089 | −428 | −433 | −433 | −456 | −483 | 1.14×10¹⁷ |
| 300 | 3×10¹⁹ | −0.060 | −333 | −337 | −337 | −360 | −388 | 3.44×10¹⁷ |
| 300 | 10²⁰ | −0.025 | −230 | −229 | −228 | −255 | −283 | 1.15×10¹⁸ |
| 300 | 3×10²⁰ | +0.014 | −135 | −126 | −119 | −154 | −183 | 3.46×10¹⁸ |
| 300 | 10²¹ | +0.105 | −28 | −24 | +28 | −35 | −54 | 1.05×10¹⁹ |
| 600 | 10¹⁷ | −0.444 | −522 | −730 | −524 | −814 | −761 | 1.15×10¹⁵ |
| 600 | 3×10¹⁷ | −0.388 | −722 | −748 | −702 | −777 | −792 | 3.29×10¹⁵ |
| 600 | 10¹⁸ | −0.326 | −660 | −659 | −635 | −680 | −704 | 1.09×10¹⁶ |
| 600 | 3×10¹⁸ | −0.269 | −570 | −566 | −544 | −586 | −611 | 3.27×10¹⁶ |
| 600 | 10¹⁹ | −0.207 | −466 | −462 | −440 | −482 | −507 | 1.09×10¹⁷ |
| 600 | 3×10¹⁹ | −0.149 | −371 | −367 | −344 | −387 | −412 | 3.26×10¹⁷ |
| 600 | 10²⁰ | −0.082 | −266 | −261 | −237 | −281 | −306 | 1.08×10¹⁸ |
| 600 | 3×10²⁰ | −0.013 | −168 | −162 | −132 | −181 | −205 | 3.20×10¹⁸ |
| 600 | 10²¹ | +0.109 | −51 | −54 | +11 | −61 | −78 | 9.43×10¹⁸ |
| 900 | 10¹⁷ | −0.542 | +634 | +177 | +881 | +61 | +201 | 1.51×10¹⁶ |
| 900 | 3×10¹⁷ | −0.529 | +606 | +97 | +874 | −37 | +113 | 1.51×10¹⁶ |
| 900 | 10¹⁸ | −0.491 | +481 | −133 | +797 | −311 | −182 | 1.74×10¹⁶ |
| 900 | 3×10¹⁸ | −0.424 | +66 | −373 | +347 | −516 | −491 | 3.30×10¹⁶ |
| 900 | 10¹⁹ | −0.333 | −367 | −447 | −274 | −486 | −504 | 1.01×10¹⁷ |
| 900 | 3×10¹⁹ | −0.247 | −372 | −381 | −330 | −398 | −421 | 2.99×10¹⁷ |
| 900 | 10²⁰ | −0.149 | −280 | −280 | −243 | −294 | −317 | 9.87×10¹⁷ |
| 900 | 3×10²⁰ | −0.050 | −182 | −182 | −141 | −194 | −217 | 2.89×10¹⁸ |
| 900 | 10²¹ | +0.104 | −61 | −69 | −2 | −74 | −97 | 8.32×10¹⁸ |

With four different tenths of the k-points left out of the fit, the mean S at 300 K and 10¹⁹ electrons per cm³ is −455.9, −454.9, −455.2 and −455.7.

### Limits

The error bar on a Seebeck coefficient from the bands alone is its largest change when a tenth of the k-points is left out of the fit. That covers the sampling alone, and not the functional or the model. Along [2 1 0] and [0 0 1] the holes' mass is over 3, so their motion that way would be by hopping, and band transport's values along it aren't to be believed. Along [2 1 0] and [0 0 1] the electrons' mass is over 3, so their motion that way would be by hopping, and band transport's values along it aren't to be believed. Spin–orbit coupling is left out of S11, though heavy elements make up much of a band edge in the run that relaxed the cell, so that side's mass is uncertain. U − J is 3.1 eV on Cu d, as fixed by matching HSE06's moment in this compound. The moments were started parallel, as in the lowest of the calculated orders that fit this cell, and the cell ended with 2.0 μB. That state is kept at every temperature. That parts the two spins' edges by 140 meV for holes and over 1.2 eV for electrons. Once heat disorders the moments both spins would count alike, which can double a band's effective density of states and add up to (k/e) ln 2 to the size of its Seebeck coefficient. Any open shell's filling is the one in which the run settled, and wasn't compared with others. No power factor is given. Moments that heat has disordered would scatter the carriers and change their bands, which this calculation leaves out. The bands are taken as rigid, and as they are at 0 K. Whether the crystal can be doped so far, or survives these temperatures, isn't decided here.
